# Simulated properties of SrMnAg2I8, polymorph F1

The nominal charges in SrMnAg2I8 are Sr +2, Mn +4, Ag +1 and I -1. A structure search gave the polymorphs and their orderings their names. “The learned potential” is the interatomic potential of that search. Our DFT code, like VASP, is a plane-wave DFT code. r²SCAN+EpsX is a hybrid whose share of exact exchange is set by the crystal's calculated ε∞. These logs supplement a report on the compound, whose other calculations supply the inputs that aren't derived here.

F1-1, one ordering of polymorph F1, as relaxed in r²SCAN+rVV10 with no U, in fractional coordinates:
P21; a 11.012, b 4.427, c 17.923, α 90.0, β 98.9, γ 90.0
Sr 2a 0.002 0.174 0.144
Mn 2a 0.017 0.669 0.402
Ag 2a 0.593 0.598 0.018
Ag 2a 0.313 0.157 0.254
I 2a 0.766 0.176 0.843
I 2a 0.855 0.673 0.024
I 2a 0.519 0.661 0.432
I 2a 0.887 0.674 0.253
I 2a 0.179 0.170 0.373
I 2a 0.550 0.382 0.296
I 2a 0.860 0.168 0.444
I 2a 0.570 0.111 0.120
Sr has 7 I at 3.32–3.61 Å; Mn has 6 I at 2.84–2.97 Å; Ag has 4 I at 2.77–2.95 Å; I–I contacts of 2.80 Å.
By those neighbours, the Sr polyhedra share edges and faces with one another and form chains; the Mn polyhedra share edges with one another and form chains; the Ag polyhedra share corners and edges with one another and form chains. All the bonds between cations and anions together form isolated groups and a three-dimensional network.

A calculation below may use another cell or other axes, or relax the structure again.

## Magnetism of SrMnAg2I8, polymorph F1

These runs look for the magnetic ground state. They fix a Hubbard U, try several fillings of the open shells, and go on to compare spin orders where there are any to compare.

Starting structure, polymorph F1 (state F1-1), as r²SCAN+rVV10 relaxed it
atoms  volume (Å³ an atom)
24     35.967

Our DFT code, linear response in r²SCAN+U, polymorph F1, in a first state, with U in = Mn 4.0 eV, cell repeated 2×1×1
Crystal: 48 atoms, lattice volume = 1726.425 Å³
Mn (atom 0 and its equivalents): n₀ = 5.2048, χ₀ = -0.0617 eV⁻¹, χ = -0.0534 eV⁻¹, U = 2.515 eV

Our DFT code, linear response in r²SCAN+U, polymorph F1, in the lowest state of the search below, with U in = Mn 2.52 eV, cell repeated 2×1×1
Crystal: 48 atoms, lattice volume = 1726.425 Å³
Mn (atom 0 and its equivalents): n₀ = 5.2432, χ₀ = -0.0785 eV⁻¹, χ = -0.0647 eV⁻¹, U = 2.714 eV

U by element, polymorph F1. The U used comes from the state before the last search, as the mean over that element's sites, and the last column is how far it moves when recalculated in that search's lowest state
element  U used (eV)  from             change (eV)
Mn       2.52         linear response  0.19

Occupation-matrix control in r²SCAN+U, polymorph F1, Mn with 3 electrons: 12 of 12 starts converged, and the lowest 10 end within 1 meV an ion of each other
above lowest (eV an ion)  gap (eV)  moments (μB)
0.0000                    1.14      Mn +4.63,+4.63

Our DFT code, U-ramping in r²SCAN+U, polymorph F1 (some columns)
ramp step   1: up U = 0.0000 eV  F+E_penalty+E_count = -165800.71254853 eV  (n_scf = 25, accepted)
ramp step   2: up U = 0.2500 eV  F+E_penalty+E_count = -165800.63573481 eV  (n_scf = 10, accepted)
ramp step   3: up U = 0.5000 eV  F+E_penalty+E_count = -165800.56079082 eV  (n_scf = 10, accepted)
ramp step   4: up U = 1.0000 eV  F+E_penalty+E_count = -165800.41637686 eV  (n_scf = 11, accepted)
ramp step   5: up U = 1.5000 eV  F+E_penalty+E_count = -165800.27904004 eV  (n_scf = 11, accepted)
ramp step   6: up U = 2.2500 eV  F+E_penalty+E_count = -165800.08572660 eV  (n_scf = 12, accepted)
ramp step   7: up U = 2.5200 eV  F+E_penalty+E_count = -165800.01971404 eV  (n_scf = 10, accepted)

The routes to the ground state at that U, polymorph F1. Each is named for its start, which the run is free to leave. The fillings tried have the nominal charge's count of electrons, or one within an electron of it. Where none of them beat the state that the search began with, an element's lowest filling is that state's
route                          E (eV)         gap (eV)  moments (μB)
lowest of all                  -165800.01971  1.141     Mn +4.63,+4.63
each element's lowest filling  -165800.01971  1.141     Mn +4.63,+4.63
Our code's search              -165800.01971  1.141     Mn +4.63,+4.63
U-ramping                      -165800.01971  1.141     Mn +4.63,+4.63

The state that goes on, after relaxation of the cell and atoms in r²SCAN+U+D4, polymorph F1
state      atoms  volume (Å³ an atom)  space group  E (eV)         gap (eV)  moments (μB)
filling 1  24     36.664               P2_1         -165802.99734  1.12      Mn +4.65,+4.65

The primitive cell to which the supercells and wavevectors below refer, and its spins, polymorph F1
a =   0.0006  -4.4541   0.0005  (Å; length 4.454)
b = -11.1022   0.0015  -0.0291  (Å; length 11.102)
c =   2.8133   0.0015 -17.7870  (Å; length 18.008)
element  fractional position   moment (μB)
Mn       0.8302 0.9824 0.5982  +4.65
Mn       0.3287 0.0169 0.4021  +4.65

Collinear spin orders in r²SCAN+U, polymorph F1: the lowest 14 of 26, each against parallel spins in its own supercell (rows of the matrix on the primitive cell)
supercell    spins     above parallel (meV a primitive cell)  gap (eV)
100/011/002  uddu      -0.065                                 1.10
101/012/004  uuuddddu  0.990                                  1.10
101/010/004  uuuudddd  0.994                                  1.10
101/011/004  ududdudu  0.995                                  1.10
101/011/004  uududdud  1.008                                  1.10
101/010/003  uududd    1.523                                  1.10
101/011/003  ududdu    1.537                                  1.10
101/011/003  uuuddu    1.637                                  1.10
101/010/003  uuuudd    1.638                                  1.10
100/011/004  ududdudu  2.555                                  1.10
100/011/004  uuuudddd  2.578                                  1.10
101/011/002  uuud      2.762                                  1.10
101/011/002  uudd      2.958                                  1.10
101/010/002  uudd      2.998                                  1.10

The order that is called the lowest from here on, polymorph F1
uddu in 100/011/002

Heisenberg fit, E = −Σ J s·s′ over pairs of unit spins within 13.5 Å, polymorph F1: 26 orders, rms energy 3.178 meV, rms miss of an order that is left out 0.025 meV
pair   distance (Å)  pairs a cell  J (meV)  error (meV)
Mn–Mn  4.24–4.24     2             1.379    0.002
Mn–Mn  4.45–4.45     2             0.094    0.003
Mn–Mn  7.59–7.60     2             -0.081   0.002
Mn–Mn  8.91–8.91     2             -0.077   0.002
Mn–Mn  10.99–10.99   2             -0.006   0.002
Mn–Mn  11.10–11.10   2             -0.004   0.002
Mn–Mn  11.70–11.71   2             -0.003   0.003
Mn–Mn  11.96–11.96   4             -0.002   0.001
Mn–Mn  12.66–12.67   2             -0.001   0.002
Mn–Mn  12.72–12.72   2             0.000    0.002
Mn–Mn  13.36–13.36   2             0.009    0.002

Our DFT code, HSE06, polymorph F1, the lowest order, run in supercell 100/011/002
Crystal: 48 atoms, lattice volume = 1759.883 Å³
Magnetization: 0.0000 μB (398.0000 up, 398.0000 down)
Absolute magnetization: 20.1025 μB (∫|ρ↑−ρ↓|, with the PAW one-centre terms)
E sigma→0 (E₀):  -331129.050630 eV

Our DFT code, HSE06, polymorph F1, a rival (uu in 100/010/001), run in supercell 100/011/002
Crystal: 48 atoms, lattice volume = 1759.883 Å³
Magnetization: 20.0000 μB (408.0000 up, 388.0000 down)
Absolute magnetization: 20.1145 μB (∫|ρ↑−ρ↓|, with the PAW one-centre terms)
E sigma→0 (E₀):  -331129.050442 eV

That rival above the lowest order, polymorph F1. It is the closest among the orders that fit one supercell with the lowest, kept their moments before the hybrid and differ from it in the fitted pairs' alignments. The hybrid's difference is rounded to a hundredth of a meV
functional  meV a primitive cell
r²SCAN+U    0.065
HSE06       0.090

Classical Monte Carlo on the fitted couplings, without anisotropy, polymorph F1. The order parameter m is the root of the spins' share in their strongest wavevector, and the other columns are the largest cell's. χ is from the net moment's mean square with nothing subtracted, so in a cell with a net moment it grows with the cell
T (K)  m, 576 spins  m, 1152 spins  m, 3120 spins  C (k_B a spin)  χ (μB/T a spin)  net moment / saturation  wavevector
0.256  0.658         0.637          0.513          0.95            12.7             0.014                    0 0.5 0.167
0.34   0.637         0.610          0.637          0.93            20.9             0.020                    0 0.5 0
0.451  0.637         0.574          0.543          1.09            16               0.020                    0 0.5 0.333
0.599  0.572         0.539          0.338          1.12            19.7             0.026                    0 0.5 0.333
0.795  0.411         0.317          0.257          1.05            19.2             0.029                    0 0.5 0.333

Peaks in that Monte Carlo, polymorph F1
spins  peak of m's variance (K)  maximum of smoothed C (K)  its height (k_B a spin)
576    0.39                      0.256 (the coldest run)    1.12
1152   0.36                      0.643                      1.13
3120   0.36                      0.484                      1.08
peak of m's variance for 8 sets of couplings drawn from the fit's errors, each cooled through half as many temperatures, 576 spins (K): 0.52, 0.31, 0.53, 0.52, 0.93, 0.81, 0.35, 0.3
their standard deviation (K): 0.23
m at the lowest temperature (0.256 K), from the smallest cell to the largest: 0.658, 0.637, 0.513
the largest cell's strongest wavevector at the 5 temperatures below the peak: 0 0.5 0.167 at 2; 0 0.5 0 at 2; 0 0.5 0.333 at 1
its highest m there: 0.637, too low to establish an order with one wavevector

The lowest order after its own relaxation in r²SCAN+U+D4, polymorph F1. A supercell has its own k-mesh, so this energy doesn't compare with the primitive cell's
state         atoms  volume (Å³ an atom)  space group  E (eV)         gap (eV)  moments (μB)
lowest order  48     36.769               P2_1         -331606.05536  1.088     Mn +4.66,-4.66,-4.66,+4.66



Our DFT code, the lowest of the runs with spin–orbit coupling, polymorph F1. Fully relativistic potentials give this energy a zero of its own
Magnetization: |M| = 0.0000 μB,  M = (+0.0000, +0.0000, -0.0000) μB
E sigma→0 (E₀):  -331132.557341 eV
--- Hubbard shell moments (per corrected site; Tr N in electrons; μ in μ_B) ---
  shell 0 (Mn): Tr N=5.2340  μ_S=(+4.2837, -0.0010, -2.0490)  μ_L=(+0.0163, +0.0000, -0.0082)  μ=(+4.3000, -0.0009, -2.0572)
  shell 1 (Mn): Tr N=5.2340  μ_S=(-4.2837, +0.0009, +2.0490)  μ_L=(-0.0163, +0.0000, +0.0082)  μ=(-4.3000, +0.0010, +2.0572)
  shell 2 (Mn): Tr N=5.2340  μ_S=(-4.2837, +0.0010, +2.0490)  μ_L=(-0.0163, -0.0000, +0.0082)  μ=(-4.3000, +0.0009, +2.0572)
  shell 3 (Mn): Tr N=5.2340  μ_S=(+4.2837, -0.0009, -2.0490)  μ_L=(+0.0163, -0.0000, -0.0082)  μ=(+4.3000, -0.0010, -2.0572)

Our DFT code, high-frequency dielectric tensor by linear response in HSE06, polymorph F1, and the hybrid's share of exact exchange
  4.063   -0.001   -0.486
 -0.001    4.518    0.002
 -0.486    0.002    6.449
3 / trace = 3 / 15.030 = 0.2
Our DFT code warned that the k-mesh looks too coarse for this response.

On the structure relaxed in r2SCAN+EpsX+D4, polymorph F1 (48 atoms, P2_1, 36.483 Å³ an atom). The gaps are between the points of a coarse k-mesh, and so are upper limits
method and order                E (eV)         gap (eV)  net moment (μB)  moments (μB)
r2SCAN+EpsX+D4, lowest order    -331607.02552  2.334     0.0              Mn +4.65,-4.65,-4.65,+4.65
r2SCAN+EpsX+D4, parallel spins  -331607.02542  2.334     20.0             Mn +4.65,+4.65,+4.65,+4.65
HSE06+D4, lowest order          -331144.41032  1.796     0.0              Mn +4.62,-4.62,-4.62,+4.62

The lowest order's own cell after that relaxation, and its moments over 0.3 μB, polymorph F1
a =   0.0000  -4.4355   0.0004  (Å; length 4.436)
b =  -8.3214   0.0016 -17.7823  (Å; length 19.633)
c =  22.2405  -0.0001   0.0819  (Å; length 22.241)
element  fractional position   moment (μB)
Mn       0.8331 0.5981 0.3088  +4.65
Mn       0.3330 0.4023 0.6914  -4.65
Mn       0.8331 0.5981 0.8087  -4.65
Mn       0.3330 0.4023 0.1914  +4.65

### Limits

An order is the lowest only among the collinear ones that were tried, and on the one state of the open shells that they started from. Any temperature is for classical spins with fitted couplings. For an open f shell that isn't half filled, those leave out the shell's large anisotropy, and the temperature is no prediction.

## Thermal expansion and heat capacity of polymorph F1

The phonons here are calculated in the learned interatomic potential that was used for the structure search.

A harmonic crystal doesn't expand. A real one does because its frequencies change with strain, so that straining it can lower the phonons' free energy at the cost of some elastic energy. Two routes are taken. The first expands to first order about the static structure, which gives every direction. The second finds the least of the free energy over several volumes, which also gives the bulk modulus against temperature, but it keeps the static shape of the cell at each volume. Neither includes the change of frequency that the phonons' own amplitudes bring.

Polymorph F1's values are those of ordering F1-1 (P2_1, 24 atoms) alone. It stands for 100% of the weight at 300 K, which is its own and that of any other orderings that weren't calculated and are assigned to it. It is periodic, so disorder among the sites isn't included.

### Polymorph F1

The ordering (P2_1, 24 atoms) was taken from DFT and relaxed again in the learned potential, since phonons need a structure at rest in the forces that are used. Its volume went from 35.967 to 35.572 Å³ per atom, a change of −1.1%, and the furthest that an atom moved within the cell was 0.160 Å. The conventional cell is then a = 11.012, b = 4.357 and c = 18.018 Å, with α = 90.0°, β = 99.0° and γ = 90.0°.

The force constants come from moving each of the 24 atoms of the primitive cell by ±0.02 Å along three axes, in a supercell of 192 atoms whose shortest repeat is 20.1 Å. On a mesh of 20×8×4 wave vectors, which avoids Γ, the frequencies reach 5.47 THz and average 2.46 THz. The lowest is 0.07 THz, so none is imaginary.

The mesh's modes are spread as follows, per atom of the crystal. Each mode is divided among the elements by their shares of its kinetic energy.

| Frequency (THz) | All | Mn | Sr | Ag | I |
| --- | --- | --- | --- | --- | --- |
| 0.00 to 0.18 | 0.0014 | 0.0001 | 0.0001 | 0.0002 | 0.0011 |
| 0.18 to 0.36 | 0.0105 | 0.0003 | 0.0007 | 0.0021 | 0.0075 |
| 0.36 to 0.55 | 0.0355 | 0.0009 | 0.0019 | 0.0079 | 0.0248 |
| 0.55 to 0.73 | 0.1211 | 0.0021 | 0.0040 | 0.0355 | 0.0795 |
| 0.73 to 0.91 | 0.1549 | 0.0031 | 0.0061 | 0.0435 | 0.1022 |
| 0.91 to 1.09 | 0.1996 | 0.0033 | 0.0064 | 0.0642 | 0.1256 |
| 1.09 to 1.28 | 0.1513 | 0.0051 | 0.0066 | 0.0368 | 0.1027 |
| 1.28 to 1.46 | 0.1557 | 0.0074 | 0.0122 | 0.0234 | 0.1127 |
| 1.46 to 1.64 | 0.1419 | 0.0057 | 0.0095 | 0.0225 | 0.1043 |
| 1.64 to 1.82 | 0.1495 | 0.0067 | 0.0088 | 0.0191 | 0.1149 |
| 1.82 to 2.01 | 0.1755 | 0.0069 | 0.0052 | 0.0120 | 0.1513 |
| 2.01 to 2.19 | 0.1604 | 0.0049 | 0.0040 | 0.0141 | 0.1375 |
| 2.19 to 2.37 | 0.1202 | 0.0038 | 0.0039 | 0.0128 | 0.0997 |
| 2.37 to 2.55 | 0.1461 | 0.0051 | 0.0035 | 0.0186 | 0.1189 |
| 2.55 to 2.74 | 0.0298 | 0.0012 | 0.0009 | 0.0025 | 0.0251 |
| 2.74 to 2.92 | 0.1299 | 0.0028 | 0.0083 | 0.0230 | 0.0959 |
| 2.92 to 3.10 | 0.1057 | 0.0015 | 0.0107 | 0.0174 | 0.0761 |
| 3.10 to 3.28 | 0.1296 | 0.0076 | 0.0141 | 0.0176 | 0.0903 |
| 3.28 to 3.47 | 0.1249 | 0.0104 | 0.0241 | 0.0160 | 0.0744 |
| 3.47 to 3.65 | 0.1241 | 0.0180 | 0.0342 | 0.0140 | 0.0580 |
| 3.65 to 3.83 | 0.1452 | 0.0176 | 0.0201 | 0.0396 | 0.0679 |
| 3.83 to 4.01 | 0.1034 | 0.0145 | 0.0162 | 0.0267 | 0.0460 |
| 4.01 to 4.20 | 0.0805 | 0.0162 | 0.0138 | 0.0163 | 0.0342 |
| 4.20 to 4.38 | 0.0884 | 0.0242 | 0.0114 | 0.0117 | 0.0411 |
| 4.38 to 4.56 | 0.0478 | 0.0152 | 0.0199 | 0.0015 | 0.0112 |
| 4.56 to 4.74 | 0.0003 | 0.0000 | 0.0002 | 0.0000 | 0.0001 |
| 4.74 to 4.93 | 0.0333 | 0.0252 | 0.0011 | 0.0003 | 0.0067 |
| 4.93 to 5.11 | 0.0473 | 0.0366 | 0.0018 | 0.0002 | 0.0087 |
| 5.11 to 5.29 | 0.0527 | 0.0035 | 0.0002 | 0.0003 | 0.0488 |
| 5.29 to 5.47 | 0.0333 | 0.0003 | 0.0001 | 0.0001 | 0.0329 |

#### Heat capacity and entropy

With x = hν/kT, a mode adds k·x²eˣ/(eˣ − 1)² to the heat capacity, k[x/(eˣ − 1) − ln(1 − e⁻ˣ)] to the entropy, and hν/2 + kT ln(1 − e⁻ˣ) to the free energy. These are averaged over the mesh, and given per atom. The mean square frequency is 7.66 THz², which corresponds to a Debye temperature of (h/k)·√(5⟨ν²⟩/3) = 171 K.

| T (K) | Free energy (meV) | Energy (meV) | Entropy (k) | Cv (k) | Cv (J/(g K)) |
| --- | --- | --- | --- | --- | --- |
| 0 | 15.24 | 15.24 | 0.0000 | 0.0000 | 0.0000 |
| 30 | 14.54 | 16.55 | 0.7791 | 1.2266 | 0.0891 |
| 40 | 13.69 | 17.79 | 1.1886 | 1.6234 | 0.1179 |
| 50 | 12.49 | 19.32 | 1.5852 | 1.9276 | 0.1400 |
| 75 | 8.10 | 24.04 | 2.4659 | 2.3915 | 0.1737 |
| 100 | 1.98 | 29.46 | 3.1889 | 2.6207 | 0.1904 |
| 125 | −5.55 | 35.25 | 3.7883 | 2.7444 | 0.1994 |
| 150 | −14.27 | 41.25 | 4.2956 | 2.8172 | 0.2046 |
| 200 | −34.63 | 53.58 | 5.1180 | 2.8940 | 0.2102 |
| 250 | −58.13 | 66.13 | 5.7683 | 2.9311 | 0.2129 |
| 300 | −84.18 | 78.81 | 6.3046 | 2.9518 | 0.2144 |
| 350 | −112.35 | 91.56 | 6.7607 | 2.9644 | 0.2153 |
| 400 | −142.35 | 104.35 | 7.1571 | 2.9726 | 0.2159 |
| 450 | −173.96 | 117.17 | 7.5076 | 2.9783 | 0.2163 |
| 500 | −206.99 | 130.01 | 7.8216 | 2.9824 | 0.2166 |
| 600 | −276.81 | 155.74 | 8.3658 | 2.9877 | 0.2170 |
| 700 | −350.94 | 181.50 | 8.8267 | 2.9909 | 0.2173 |
| 800 | −428.76 | 207.28 | 9.2262 | 2.9930 | 0.2174 |
| 900 | −509.81 | 233.08 | 9.5788 | 2.9944 | 0.2175 |
| 1000 | −593.74 | 258.89 | 9.8943 | 2.9955 | 0.2176 |

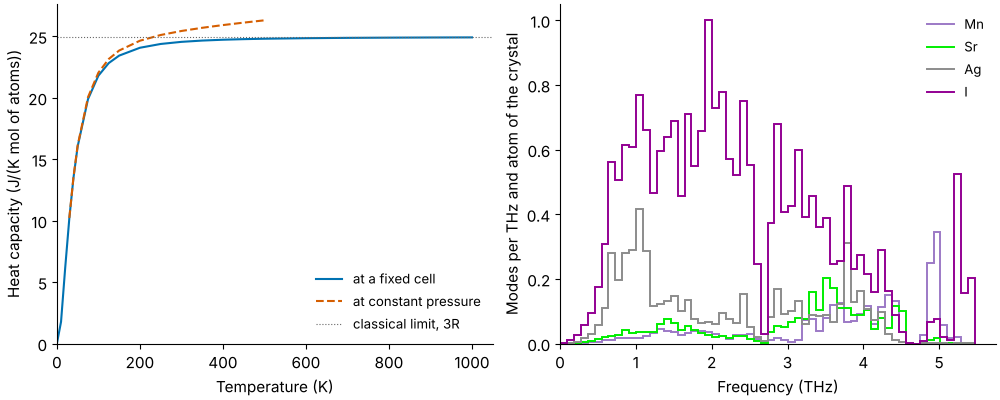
The lattice's heat capacity in F1 (left), and the density of the phonons from which it comes, divided among the elements by their shares of each mode's kinetic energy (right). The curve at constant pressure ends before the strain from warming passes 1.7% in the mean or 3% in one direction.

#### Stiffness

The cell was strained by ±0.6% in each of the six Voigt directions, with shears as engineering strains, and its atoms were relaxed each time. x, y and z are the Cartesian axes in which the conventional cell's unit vectors are a = (1.000, 0.000, 0.000), b = (0.000, 1.000, 0.000), c = (−0.157, 0.000, 0.988). Stresses are in GPa, and positive in tension.

| Strain | xx | yy | zz | yz | xz | xy | Energy (meV/atom) | Largest shift (Å) |
| --- | --- | --- | --- | --- | --- | --- | --- | --- |
| +xx | 0.132 | 0.057 | 0.069 | 0.000 | −0.001 | 0.000 | 0.091 | 0.018 |
| −xx | −0.144 | −0.063 | −0.073 | 0.000 | 0.000 | 0.000 | 0.096 | 0.016 |
| +yy | 0.058 | 0.204 | 0.090 | 0.000 | −0.004 | 0.000 | 0.139 | 0.014 |
| −yy | −0.061 | −0.212 | −0.091 | 0.000 | 0.004 | 0.000 | 0.142 | 0.014 |
| +zz | 0.068 | 0.088 | 0.191 | 0.000 | −0.011 | 0.000 | 0.130 | 0.028 |
| −zz | −0.073 | −0.092 | −0.195 | 0.000 | 0.012 | 0.000 | 0.131 | 0.029 |
| +yz | −0.001 | −0.001 | −0.001 | 0.071 | 0.000 | −0.005 | 0.048 | 0.018 |
| −yz | −0.001 | −0.001 | −0.001 | −0.071 | 0.000 | 0.005 | 0.047 | 0.018 |
| +xz | −0.001 | −0.005 | −0.012 | 0.000 | 0.035 | 0.000 | 0.025 | 0.015 |
| −xz | 0.000 | 0.004 | 0.011 | 0.000 | −0.036 | 0.000 | 0.026 | 0.015 |
| +xy | −0.001 | 0.000 | 0.000 | −0.005 | 0.000 | 0.032 | 0.023 | 0.013 |
| −xy | −0.001 | 0.000 | 0.000 | 0.005 | 0.000 | −0.032 | 0.023 | 0.013 |

Each column of the stiffness is the difference between two such stresses over 0.012. So C₁₁ = (0.132 − (−0.144))/0.012 = 23.0 GPa. Making the matrix symmetric and giving it the relaxed structure's symmetry changes no entry by more than 0.1 GPa.

| C (GPa) | xx | yy | zz | yz | xz | xy |
| --- | --- | --- | --- | --- | --- | --- |
| xx | 23.0 | 10.0 | 11.8 | 0.0 | 0.0 | 0.0 |
| yy | 10.0 | 34.7 | 15.0 | 0.0 | −0.7 | 0.0 |
| zz | 11.8 | 15.0 | 32.2 | 0.0 | −1.9 | 0.0 |
| yz | 0.0 | 0.0 | 0.0 | 11.9 | 0.0 | −0.9 |
| xz | 0.0 | −0.7 | −1.9 | 0.0 | 5.9 | 0.0 |
| xy | 0.0 | 0.0 | 0.0 | −0.9 | 0.0 | 5.4 |

Its least eigenvalue is 5.2 GPa, so it resists every strain. Its inverse is the compliance S, and one over the sum of S's upper left nine entries is the static bulk modulus under even pressure, 17.2 GPa.

#### Grüneisen parameters

The force constants were calculated again in each of the twelve strained cells. A mode with eigenvector e and angular frequency ω then has γᵢ = −⟨e|∂D/∂εᵢ|e⟩/(2ω²) = −∂ln ω/∂εᵢ, where D is the dynamical matrix, and its volume parameter is the mean of γ along x, y and z. The optical modes at Γ are these. Each tensor is given the relaxed structure's symmetry, since a supercell can have less. Modes within 0.005 THz share their mean. No separate long-range electric term is added to the phonons, so the splitting of longitudinal from transverse optical modes is missing at Γ and rough near it.

| Mode | THz | Mostly | γ xx | γ yy | γ zz | γ volume |
| --- | --- | --- | --- | --- | --- | --- |
| 4 | 0.51 | I 82% | 5.35 | 2.03 | −0.13 | 2.42 |
| 5 | 0.56 | I 63% | 1.93 | 0.92 | 1.89 | 1.58 |
| 6 | 0.62 | I 73% | 2.77 | 1.14 | 2.08 | 1.99 |
| 7 | 0.63 | I 66% | 1.27 | 1.34 | −0.11 | 0.83 |
| 8 | 0.66 | I 74% | 8.92 | 2.84 | −1.41 | 3.45 |
| 9 | 0.72 | I 83% | 1.60 | 1.28 | 1.99 | 1.62 |
| 10 | 0.81 | I 62% | 1.29 | 0.66 | 0.16 | 0.71 |
| 11 | 0.86 | I 49% | 6.70 | 2.56 | −0.98 | 2.76 |
| 12 | 0.90 | I 72% | 4.54 | 2.12 | 2.34 | 3.00 |
| 13 | 0.91 | I 54% | 6.38 | 2.67 | 0.95 | 3.33 |
| 14 | 0.93 | I 64% | 2.50 | 1.59 | 0.12 | 1.40 |
| 15 | 1.04 | I 74% | 3.71 | 2.30 | 2.00 | 2.67 |
| 16 | 1.13 | I 68% | 2.59 | 0.23 | 0.29 | 1.04 |
| 17 | 1.18 | I 73% | 3.91 | 1.81 | 2.80 | 2.84 |
| 18 | 1.22 | I 64% | 1.47 | 1.38 | 1.23 | 1.36 |
| 19 | 1.24 | I 74% | 2.33 | 1.83 | 3.30 | 2.49 |
| 20 | 1.26 | I 75% | 2.48 | 1.44 | 1.52 | 1.81 |
| 21 | 1.28 | I 58% | 2.14 | 1.22 | 0.78 | 1.38 |
| 22 | 1.43 | I 59% | 1.78 | 1.21 | 1.88 | 1.62 |
| 23 | 1.44 | I 80% | 1.13 | 1.11 | 1.72 | 1.32 |
| 24 | 1.48 | I 77% | 1.00 | 1.08 | 1.23 | 1.10 |
| 25 | 1.52 | I 68% | 2.09 | 1.68 | 2.57 | 2.11 |
| 26 | 1.64 | I 73% | 1.21 | 0.89 | 0.96 | 1.02 |
| 27 | 1.70 | I 82% | 2.00 | 1.33 | 1.52 | 1.62 |
| 28 | 1.77 | I 72% | 1.64 | 1.34 | 2.47 | 1.82 |
| 29 | 1.80 | I 82% | 0.58 | 0.77 | 1.40 | 0.92 |
| 30 | 1.92 | I 95% | 1.00 | 0.80 | 1.06 | 0.95 |
| 31 | 1.96 | I 88% | 0.84 | 1.90 | 1.45 | 1.40 |
| 32 | 1.97 | I 99% | 0.84 | 1.90 | 1.45 | 1.40 |
| 33 | 2.01 | I 92% | 0.82 | 1.34 | 1.02 | 1.06 |
| 34 | 2.02 | I 83% | −0.09 | 1.32 | 2.74 | 1.32 |
| 35 | 2.03 | I 91% | 1.23 | 1.61 | 2.84 | 1.89 |
| 36 | 2.07 | I 91% | 1.06 | 0.52 | 1.97 | 1.18 |
| 37 | 2.09 | I 95% | 1.18 | 0.73 | 1.26 | 1.06 |
| 38 | 2.28 | I 90% | 1.36 | 0.72 | 1.77 | 1.28 |
| 39 | 2.40 | I 91% | 1.49 | 1.04 | 0.44 | 0.99 |
| 40 | 2.45 | I 67% | 0.31 | 0.63 | 1.03 | 0.66 |
| 41 | 2.57 | I 90% | 0.61 | 0.75 | 0.67 | 0.67 |
| 42 | 2.63 | I 77% | 0.48 | 0.37 | 0.75 | 0.53 |
| 43 | 2.71 | I 70% | 1.08 | 0.85 | 1.12 | 1.01 |
| 44 | 2.82 | I 61% | 1.17 | 0.53 | 0.72 | 0.81 |
| 45 | 2.82 | I 62% | 1.17 | 0.53 | 0.72 | 0.81 |
| 46 | 2.83 | I 68% | 0.70 | 0.69 | 1.27 | 0.89 |
| 47 | 2.86 | I 88% | 1.40 | 0.71 | 1.78 | 1.30 |
| 48 | 3.00 | I 73% | 0.64 | 0.83 | 1.96 | 1.14 |
| 49 | 3.07 | I 76% | 0.88 | 1.17 | 0.84 | 0.96 |
| 50 | 3.16 | I 58% | 1.48 | 0.08 | 0.83 | 0.80 |
| 51 | 3.22 | I 83% | 0.92 | 1.26 | 1.29 | 1.16 |
| 52 | 3.35 | I 86% | 1.56 | 0.90 | 0.72 | 1.06 |
| 53 | 3.50 | Sr 47% | 1.29 | 1.35 | 1.67 | 1.44 |
| 54 | 3.51 | Mn 59% | 1.24 | 3.30 | 0.05 | 1.53 |
| 55 | 3.53 | Sr 43% | 1.19 | 2.03 | 1.03 | 1.42 |
| 56 | 3.59 | Mn 69% | 1.34 | 3.60 | 0.10 | 1.68 |
| 57 | 3.60 | I 48% | 1.04 | 1.84 | 2.08 | 1.65 |
| 58 | 3.64 | I 45% | 1.81 | 1.44 | 1.21 | 1.49 |
| 59 | 3.67 | I 47% | 0.92 | 2.20 | 2.52 | 1.88 |
| 60 | 3.75 | I 45% | 1.35 | 1.63 | 1.63 | 1.53 |
| 61 | 3.81 | I 56% | 1.30 | 1.50 | 1.87 | 1.56 |
| 62 | 3.87 | I 43% | 1.12 | 1.44 | 0.91 | 1.16 |
| 63 | 3.93 | I 43% | 0.73 | 1.24 | 0.97 | 0.98 |
| 64 | 4.00 | I 42% | 0.63 | 1.45 | 1.44 | 1.17 |
| 65 | 4.17 | I 39% | 0.70 | 1.46 | 0.22 | 0.79 |
| 66 | 4.25 | I 62% | 0.88 | 1.06 | 0.30 | 0.75 |
| 67 | 4.36 | Mn 49% | 0.68 | 1.07 | 2.04 | 1.26 |
| 68 | 4.47 | Mn 64% | 0.46 | 1.07 | 0.83 | 0.79 |
| 69 | 4.94 | Mn 75% | 0.29 | 0.45 | 1.51 | 0.75 |
| 70 | 5.12 | Mn 79% | 0.15 | 0.60 | 1.93 | 0.89 |
| 71 | 5.25 | I 97% | −0.01 | −0.25 | −0.05 | −0.10 |
| 72 | 5.43 | I 99% | 0.12 | −0.21 | −0.32 | −0.14 |

Over the whole mesh, with the branches numbered by frequency at each wave vector:

| Branch | Range (THz) | Mean γ | Its standard deviation | Heat capacity at 300 K (k) | Mostly |
| --- | --- | --- | --- | --- | --- |
| 1 | 0.07 to 0.69 | 1.11 | 0.66 | 0.996 | I 61% |
| 2 | 0.14 to 0.72 | 1.26 | 0.47 | 0.999 | I 64% |
| 3 | 0.24 to 0.88 | 1.09 | 0.57 | 0.999 | I 66% |
| 4 | 0.44 to 0.90 | 1.14 | 0.54 | 0.999 | I 66% |
| 5 | 0.52 to 0.93 | 1.43 | 0.48 | 0.999 | I 68% |
| 6 | 0.59 to 0.96 | 1.43 | 0.47 | 0.999 | I 68% |
| 7 | 0.65 to 1.03 | 1.65 | 0.66 | 0.998 | I 66% |
| 8 | 0.67 to 1.05 | 1.84 | 0.61 | 0.998 | I 67% |
| 9 | 0.72 to 1.09 | 1.60 | 0.55 | 0.998 | I 63% |
| 10 | 0.78 to 1.11 | 1.61 | 0.47 | 0.998 | I 64% |
| 11 | 0.83 to 1.14 | 1.85 | 0.50 | 0.998 | I 63% |
| 12 | 0.88 to 1.16 | 1.97 | 0.65 | 0.998 | I 63% |
| 13 | 0.90 to 1.34 | 2.03 | 0.69 | 0.997 | I 66% |
| 14 | 0.93 to 1.36 | 1.65 | 0.45 | 0.997 | I 64% |
| 15 | 0.99 to 1.38 | 2.12 | 0.47 | 0.997 | I 72% |
| 16 | 1.04 to 1.40 | 1.99 | 0.41 | 0.997 | I 72% |
| 17 | 1.08 to 1.45 | 1.95 | 0.32 | 0.997 | I 72% |
| 18 | 1.16 to 1.49 | 1.83 | 0.34 | 0.996 | I 73% |
| 19 | 1.23 to 1.57 | 1.76 | 0.30 | 0.996 | I 74% |
| 20 | 1.26 to 1.58 | 1.78 | 0.34 | 0.996 | I 72% |
| 21 | 1.29 to 1.71 | 1.41 | 0.34 | 0.995 | I 70% |
| 22 | 1.38 to 1.73 | 1.48 | 0.37 | 0.995 | I 71% |
| 23 | 1.43 to 1.78 | 1.36 | 0.19 | 0.995 | I 73% |
| 24 | 1.45 to 1.81 | 1.29 | 0.25 | 0.994 | I 75% |
| 25 | 1.47 to 1.82 | 1.18 | 0.32 | 0.994 | I 76% |
| 26 | 1.50 to 1.86 | 1.26 | 0.21 | 0.994 | I 77% |
| 27 | 1.60 to 1.88 | 1.35 | 0.22 | 0.993 | I 78% |
| 28 | 1.68 to 1.90 | 1.45 | 0.28 | 0.993 | I 83% |
| 29 | 1.83 to 1.97 | 1.30 | 0.27 | 0.992 | I 84% |
| 30 | 1.92 to 2.03 | 1.37 | 0.29 | 0.992 | I 88% |
| 31 | 1.94 to 2.04 | 1.43 | 0.26 | 0.992 | I 88% |
| 32 | 1.97 to 2.12 | 1.18 | 0.35 | 0.991 | I 84% |
| 33 | 2.00 to 2.15 | 1.21 | 0.32 | 0.991 | I 85% |
| 34 | 2.02 to 2.20 | 1.15 | 0.19 | 0.990 | I 86% |
| 35 | 2.04 to 2.27 | 1.10 | 0.23 | 0.990 | I 84% |
| 36 | 2.08 to 2.33 | 1.02 | 0.16 | 0.990 | I 85% |
| 37 | 2.10 to 2.36 | 1.07 | 0.20 | 0.989 | I 85% |
| 38 | 2.24 to 2.40 | 1.04 | 0.21 | 0.989 | I 85% |
| 39 | 2.36 to 2.46 | 0.76 | 0.19 | 0.988 | I 78% |
| 40 | 2.40 to 2.49 | 0.83 | 0.22 | 0.987 | I 80% |
| 41 | 2.44 to 2.57 | 0.91 | 0.15 | 0.987 | I 87% |
| 42 | 2.46 to 2.63 | 0.84 | 0.14 | 0.986 | I 85% |
| 43 | 2.71 to 2.87 | 1.05 | 0.12 | 0.983 | I 75% |
| 44 | 2.79 to 2.90 | 1.06 | 0.18 | 0.983 | I 74% |
| 45 | 2.81 to 3.01 | 1.03 | 0.30 | 0.982 | I 72% |
| 46 | 2.83 to 3.05 | 1.07 | 0.22 | 0.982 | I 73% |
| 47 | 2.87 to 3.10 | 1.02 | 0.16 | 0.981 | I 71% |
| 48 | 2.97 to 3.15 | 0.85 | 0.28 | 0.980 | I 70% |
| 49 | 3.07 to 3.25 | 1.14 | 0.24 | 0.979 | I 73% |
| 50 | 3.11 to 3.30 | 1.16 | 0.14 | 0.979 | I 74% |
| 51 | 3.16 to 3.32 | 1.35 | 0.35 | 0.978 | I 64% |
| 52 | 3.28 to 3.44 | 1.13 | 0.19 | 0.977 | I 61% |
| 53 | 3.29 to 3.58 | 1.40 | 0.24 | 0.975 | I 46% |
| 54 | 3.32 to 3.60 | 1.43 | 0.28 | 0.975 | I 48% |
| 55 | 3.39 to 3.65 | 1.25 | 0.31 | 0.974 | I 50% |
| 56 | 3.42 to 3.67 | 1.29 | 0.29 | 0.974 | I 50% |
| 57 | 3.48 to 3.72 | 1.43 | 0.12 | 0.973 | I 51% |
| 58 | 3.51 to 3.75 | 1.45 | 0.11 | 0.972 | I 48% |
| 59 | 3.68 to 3.77 | 1.46 | 0.10 | 0.971 | I 49% |
| 60 | 3.76 to 3.82 | 1.44 | 0.06 | 0.970 | I 51% |
| 61 | 3.79 to 3.95 | 1.43 | 0.11 | 0.969 | I 47% |
| 62 | 3.84 to 3.97 | 1.37 | 0.18 | 0.968 | I 47% |
| 63 | 3.89 to 4.12 | 1.18 | 0.13 | 0.967 | I 41% |
| 64 | 3.98 to 4.13 | 1.19 | 0.10 | 0.965 | I 40% |
| 65 | 4.06 to 4.24 | 1.03 | 0.15 | 0.964 | I 46% |
| 66 | 4.19 to 4.30 | 1.05 | 0.20 | 0.963 | I 50% |
| 67 | 4.29 to 4.47 | 1.09 | 0.09 | 0.960 | I 37% |
| 68 | 4.32 to 4.56 | 0.97 | 0.08 | 0.959 | Mn 35% |
| 69 | 4.82 to 4.96 | 0.84 | 0.04 | 0.950 | Mn 76% |
| 70 | 4.91 to 5.13 | 0.84 | 0.08 | 0.949 | Mn 76% |
| 71 | 5.22 to 5.28 | −0.10 | 0.09 | 0.943 | I 95% |
| 72 | 5.27 to 5.47 | −0.16 | 0.03 | 0.941 | I 99% |

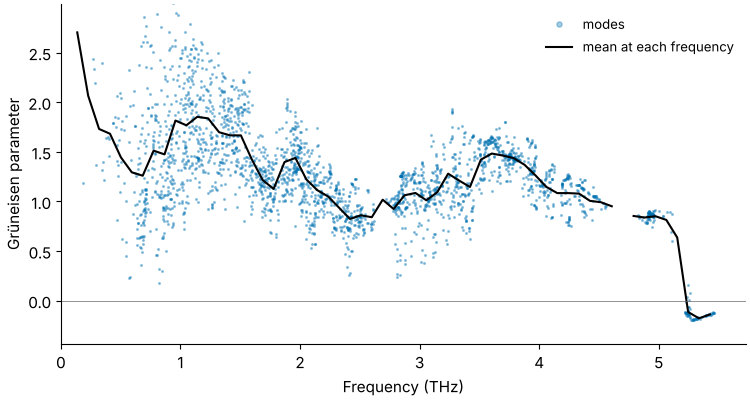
The volume Grüneisen parameters of 2,500 modes of F1 picked at random from the mesh, of which 17 lie outside the plot. A positive one softens as the crystal swells. Modes with a negative one hold 2.5% of the heat capacity at 300 K.

#### Expansion to first order

Warming at a fixed cell builds up a thermal pressure, positive in compression, whose slope with temperature is Σ c·γᵢ/V over the modes, where c is a mode's heat capacity. Letting the cell yield turns that into α = S·Σ c·γ/V. At 300 K, Cv = 2.9518 k per atom and V = 35.572 Å³ per atom, so Cv/V = 1.1457 MPa/K.

| Direction | γ, weighted by heat capacity | Thermal pressure's slope (MPa/K) | α (10⁻⁶/K) |
| --- | --- | --- | --- |
| xx | 1.363 | 1.561 | 52.98 |
| yy | 1.445 | 1.656 | 31.32 |
| zz | 1.028 | 1.178 | 2.63 |
| yz | 0.000 | 0.000 | 0.00 |
| xz | −0.023 | −0.027 | 0.44 |
| xy | 0.000 | 0.000 | 0.00 |

The first three add up to a volume coefficient of 86.9×10⁻⁶/K, and the shears are engineering strains. The tensor's principal values are 2.6, 31.3, 53.0×10⁻⁶/K. Zero-point motion alone swells the static cell by 0.45% in volume. The heat capacity at constant pressure adds T·V·α·C·α, which is 0.1064 k per atom at 300 K.

| T (K) | γ = αBV/Cv | α along a (10⁻⁶/K) | along b | along c | α volume | Volume over the static one (%) | Cp (J/(K mol of atoms)) |
| --- | --- | --- | --- | --- | --- | --- | --- |
| 30 | 1.547 | 33.91 | 15.03 | −4.90 | 42.94 | 0.506 | 10.223 |
| 40 | 1.470 | 39.38 | 19.03 | −3.21 | 53.97 | 0.555 | 13.546 |
| 50 | 1.422 | 42.99 | 22.02 | −1.72 | 62.00 | 0.613 | 16.106 |
| 75 | 1.362 | 47.84 | 26.40 | 0.71 | 73.68 | 0.784 | 20.046 |
| 100 | 1.336 | 50.03 | 28.46 | 1.96 | 79.21 | 0.976 | 22.037 |
| 125 | 1.323 | 51.16 | 29.55 | 2.65 | 82.13 | 1.178 | 23.149 |
| 150 | 1.315 | 51.81 | 30.18 | 3.05 | 83.83 | 1.386 | 23.836 |
| 200 | 1.308 | 52.48 | 30.83 | 3.48 | 85.61 | 1.810 | 24.635 |
| 250 | 1.304 | 52.81 | 31.14 | 3.69 | 86.46 | 2.240 | 25.100 |
| 300 | 1.302 | 52.98 | 31.32 | 3.81 | 86.93 | 2.674 | 25.427 |
| 350 | 1.301 | 53.09 | 31.42 | 3.88 | 87.22 | 3.109 | 25.686 |
| 400 | 1.300 | 53.16 | 31.49 | 3.93 | 87.41 | 3.546 | 25.907 |
| 450 | 1.299 | 53.21 | 31.54 | 3.96 | 87.54 | 3.983 | 26.107 |
| 500 | 1.299 | 53.25 | 31.57 | 3.98 | 87.63 | 4.421 | 26.293 |

Under 30 K the mesh is too coarse for the few modes that count. By 600 K the strain from warming has passed 1.7% in the mean or 3% in one direction, and a theory of first order gives no value.

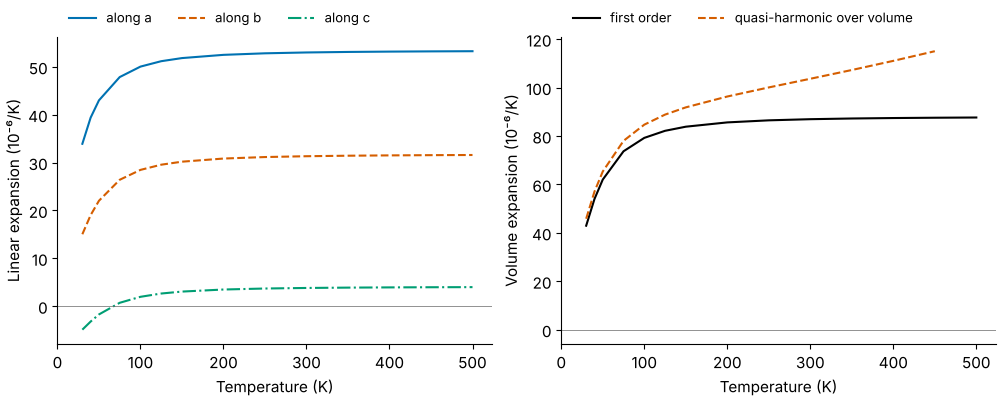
The coefficients of thermal expansion of F1, along the conventional cell's axes to first order (left) and of its volume (right). The first-order curves end before the strain from warming passes 1.7% in the mean or 3% in one direction. The quasi-harmonic curve ends where its least free energy leaves the volumes in the fit, or at 1,000 K.

#### The quasi-harmonic approximation over volume

At each of these volumes the cell's shape and the atoms were relaxed in the static potential, and the phonons were calculated again. Energies are in meV per atom, the static one being measured from the static minimum.

| Change (%) | Volume (Å³/atom) | Static energy | Static pressure (GPa) | Lowest mode (THz) | Mean (THz) | Phonons' free energy at 0 K | 300 K | 600 K | 900 K | In the fit |
| --- | --- | --- | --- | --- | --- | --- | --- | --- | --- | --- |
| −3.5 | 34.327 | 2.61 | 0.707 | 0.08 | 2.562 | 15.89 | −80.54 | −269.60 | −499.03 | yes |
| −2.0 | 34.861 | 0.81 | 0.378 | 0.08 | 2.515 | 15.60 | −82.10 | −272.69 | −503.65 | yes |
| −1.0 | 35.216 | 0.20 | 0.180 | 0.07 | 2.485 | 15.42 | −83.15 | −274.76 | −506.74 | yes |
| 0.0 | 35.572 | 0.00 | 0.000 | 0.07 | 2.457 | 15.24 | −84.17 | −276.81 | −509.81 | yes |
| 1.0 | 35.928 | 0.18 | −0.163 | 0.07 | 2.430 | 15.07 | −85.17 | −278.78 | −512.76 | yes |
| 2.0 | 36.284 | 0.71 | −0.309 | 0.06 | 2.405 | 14.92 | −86.19 | −280.79 | −515.77 | yes |
| 3.5 | 36.817 | 2.06 | −0.490 | 0.05 | 2.371 | 14.71 | −87.71 | −283.81 | −520.29 | yes |
| 5.0 | 37.351 | 3.92 | −0.618 | 0.04 | 2.346 | 14.56 | −88.88 | −286.14 | −523.77 | yes |
| 7.0 | 38.062 | 6.94 | −0.745 | 0.05 | 2.330 | 14.45 | −89.31 | −286.98 | −525.03 | no |
| 9.5 | 38.952 | 11.50 | −0.892 | 0.02 | 2.298 | 14.26 | −90.43 | −289.18 | −528.31 | no |

Modes that are imaginary or under 0.1 THz are left out of the sums, and take their entropy with them. So the fit uses the longest run of volumes round the static one in which a real lowest mode keeps a third of its frequency, the share that is left out changes by under 0.05%, the cell relaxed, and the results lie on smooth curves.

The static energy is fitted by a third-order Birch–Murnaghan curve, which gives the calculated pressures within 0.02 GPa, and the phonons' free energy by a parabola, which misses it at 300 K by at most 0.118 meV per atom. Their sum F is least at the equilibrium volume. There B = V·∂²F/∂V², α = (∂s/∂V)/B with s the entropy, and Cp = Cv + T·V·B·α².

| T (K) | Volume (Å³/atom) | B (GPa) | α volume (10⁻⁶/K) | The same to first order | Cp (J/(K mol of atoms)) |
| --- | --- | --- | --- | --- | --- |
| 0 | 35.7241 | 16.7 | 0.0 | 0.0 | 0.000 |
| 50 | 35.7876 | 16.3 | 65.3 | 62.0 | 16.177 |
| 75 | 35.8526 | 16.0 | 78.0 | 73.7 | 20.107 |
| 100 | 35.9259 | 15.7 | 84.7 | 79.2 | 22.087 |
| 125 | 36.0038 | 15.4 | 88.8 | 82.1 | 23.193 |
| 150 | 36.0854 | 15.1 | 91.8 | 83.8 | 23.877 |
| 200 | 36.2555 | 14.5 | 96.3 | 85.6 | 24.679 |
| 250 | 36.4339 | 13.9 | 100.1 | 86.5 | 25.159 |
| 300 | 36.6198 | 13.3 | 103.6 | 86.9 | 25.508 |
| 350 | 36.8133 | 12.7 | 107.2 | 87.2 | 25.799 |
| 400 | 37.0152 | 12.2 | 111.0 | 87.4 | 26.063 |
| 450 | 37.2245 | 11.6 | 115.0 | 87.5 | 26.315 |

By 500 K the least free energy has left the volumes in the fit, and no value is given.

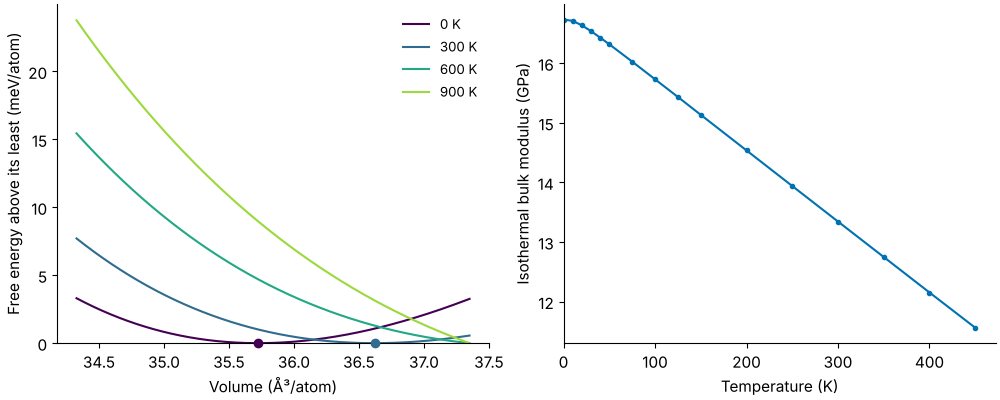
The fitted quasi-harmonic free energy of F1 against volume, each curve measured from its own lowest value, with a dot on each minimum that lies inside the range (left). The bulk modulus is the curvature at the minimum (right).

#### Error bars

The first-order calculation was repeated with a supercell of 96 atoms, a mesh of 14×6×4 and strains of ±1.0%. Its lowest mode is 0.12 THz. At 300 K the two runs give the following.

| Run | α along a (10⁻⁶/K) | along b | along c | α volume | γ = αBV/Cv | Static B (GPa) | Cp (J/(K mol of atoms)) | Entropy (J/(K mol of atoms)) |
| --- | --- | --- | --- | --- | --- | --- | --- | --- |
| Main | 52.98 | 31.32 | 3.81 | 86.93 | 1.30 | 17.16 | 25.43 | 52.42 |
| Repeated | 57.43 | 31.60 | 2.07 | 88.86 | 1.33 | 17.16 | 25.49 | 52.49 |

The fit over volume was repeated without an outer volume.

| Fit | B (GPa) | α volume (10⁻⁶/K) |
| --- | --- | --- |
| All volumes | 13.34 | 103.63 |
| Without the smallest | 13.61 | 100.81 |
| Without the largest | 12.87 | 114.55 |

| Value | Source | Arithmetic | Change |
| --- | --- | --- | --- |
| Volume expansion, first order (10⁻⁶/K) | supercell, mesh and strain | 88.86 − 86.93 | 1.93 |
| Volume expansion, first order (10⁻⁶/K) | the two theories | 103.63 − 86.93 | 16.70 |
| Volume expansion, quasi-harmonic over volume (10⁻⁶/K) | the two theories | 86.93 − 103.63 | −16.70 |
| Volume expansion, quasi-harmonic over volume (10⁻⁶/K) | the fit's range | 114.55 − 103.63 | 10.92 |
| Grüneisen parameter, αBV/Cv | supercell, mesh and strain | 1.33 − 1.30 | 0.03 |
| Grüneisen parameter, αBV/Cv | the two theories | 16.70 × 0.0150, which is BV/Cv in 10⁶ K | 0.25 |
| Cp (J/(K mol of atoms)) | supercell, mesh and strain | 25.49 − 25.43 | 0.06 |
| Cp (J/(K mol of atoms)) | the expansion's bar | 2 × 16.81/86.93 × 0.88, which is Cp − Cv | 0.34 |
| Vibrational entropy (J/(K mol of atoms)) | supercell, mesh and strain | 52.49 − 52.42 | 0.07 |
| Static bulk modulus (GPa) | supercell, mesh and strain | 17.16 − 17.16 | 0.00 |
| Bulk modulus, quasi-harmonic over volume (GPa) | the fit's range | 12.87 − 13.34 | −0.47 |

A value's bar is the root of the sum of the squares of its changes, and at least one in the last place that is printed.

### The polymorph's values

| At 300 K | Value | Error bar | The bar covers |
| --- | --- | --- | --- |
| Volume expansion, first order (10⁻⁶/K) | 86.9 | ±16.8 | supercell, mesh and strain; the two theories |
| Volume expansion, quasi-harmonic over volume (10⁻⁶/K) | 103.6 | ±20.0 | the two theories; the fit's range |
| Grüneisen parameter, αBV/Cv | 1.30 | ±0.25 | supercell, mesh and strain; the two theories |
| Cp (J/(K mol of atoms)) | 25.43 | ±0.35 | supercell, mesh and strain; the expansion's bar |
| Vibrational entropy (J/(K mol of atoms)) | 52.42 | ±0.07 | supercell, mesh and strain |
| Static bulk modulus (GPa) | 17.2 | ±0.1 | supercell, mesh and strain |
| Bulk modulus, quasi-harmonic over volume (GPa) | 13.3 | ±0.5 | the fit's range |
| Cp (J/(g K)) | 0.222 | ±0.003 | supercell, mesh and strain; the expansion's bar |
| Debye temperature of the hot limit, from the mean square frequency (K) | 171 | not calculated | nothing |

The linear expansion of F1 at 300 K, to first order and in 10⁻⁶/K, is:

| Run | Along a | Along b | Along c | Least principal value | Middle | Greatest |
| --- | --- | --- | --- | --- | --- | --- |
| Main | 53.0 | 31.3 | 3.8 | 2.6 | 31.3 | 53.0 |
| Repeated with other settings | 57.4 | 31.6 | 2.1 | −0.3 | 31.6 | 57.5 |

As a test, six supercells were drawn from the harmonic phonons' own distribution of displacements, with zero-point motion. This is the rms force that the harmonic constants miss in them, as a share of the whole, at the first of 100, 300 and 600 K where it passes 40%. A large share need not shift an element's mean frequency much.

| T (K) | All atoms of F1 | Mn | Sr | Ag | I |
| --- | --- | --- | --- | --- | --- |
| 300 | 40% | 39% | 35% | 55% | 36% |

No bar covers anharmonicity beyond the quasi-harmonic level or the functional's error. The potential has no spins, so magnetic order, its heat capacity and its coupling to the lattice are left out. In F1 40% of the rms force at 300 K isn't harmonic, so its values at that temperature and above are rough. No separate long-range electric term is added to the phonons, so the splitting of longitudinal from transverse optical modes is missing at Γ and rough near it. Values above room temperature assume that the phase survives.

The route over volume fits a parabola to the phonons' free energy and entropy. On the same volumes, other polynomials give:

| T (K) | Fit | Volume expansion (10⁻⁶/K) | Bulk modulus (GPa) |
| --- | --- | --- | --- |
| 300 | Parabola, as above | 103.6 | 13.3 |
| 300 | Cubic | 91.7 | 15.0 |
| 300 | Quartic | 88.3 | 16.1 |
| 400 | Parabola, as above | 111.0 | 12.2 |
| 400 | Cubic | 82.8 | 15.6 |
| 400 | Quartic | 64.8 | 19.9 |

So these quasi-harmonic values hang on the fit's order, which no bar covers. The higher orders also follow the noise more, so they don't replace the parabola's.

## Thermal conductivity of the lattice of polymorph F1

The phonons here are calculated in the learned interatomic potential that was used for the structure search.

Phonons carry heat in two ways. Each mode travels as a particle until it is scattered, which gives κ = Σ c·v·v·τ/V from its heat capacity c, group velocity v and lifetime τ. Where branches lie closer together than their widths, heat also passes between them like a wave. That second part, the coherence, comes from the terms of the Green–Kubo formula that join two different branches at one wave vector, each weighted by a Lorentzian of their difference in frequency with the sum of their widths. It is negligible in simple crystals, but its share grows with temperature, and it can dominate in large or soft cells. Both need the modes' widths, and so the cubic part of the energy.

Polymorph F1's values are those of ordering F1-1 (P2_1, 24 atoms) alone. It stands for 100% of the weight at 300 K, which is its own and that of any other orderings that weren't calculated and are assigned to it. It is periodic, so disorder among the sites isn't included.

### Polymorph F1

The structure (24 atoms in the primitive cell) is at rest in the potential, and its harmonic constants come from a supercell of 192 atoms.

#### How anharmonic it is

Six supercells were drawn at each temperature from the harmonic phonons' own distribution of displacements, with zero-point motion and without modes under 0.3 THz. The measure is the rms of the force that the harmonic constants miss, over the rms of the whole force. Perturbation theory is taken here to be rough where that passes 0.4.

| T (K) | All atoms | Mn | Sr | Ag | I |
| --- | --- | --- | --- | --- | --- |
| 100 | 0.238 | 0.214 | 0.205 | 0.304 | 0.230 |
| 300 | 0.404 | 0.391 | 0.349 | 0.554 | 0.360 |
| 600 | 0.494 | 0.519 | 0.391 | 0.641 | 0.456 |

#### Third-order force constants

Each atom of the primitive cell was moved by ±0.03 Å along each axis, together with each atom within 7.05 Å of it, in a supercell of 144 atoms. That took 34,992 supercells. From the force F on a third atom, Φ = −[F(+,+) − F(+,−) − F(−,+) + F(−,−)]/(4h²), where h is the step. The constants were kept for the 19,308 ordered sets of three atoms, the first in the primitive cell, that all lie within that range of one another. They should not depend on the order of the three, and averaging over the orders changed them by 1.56%. They should also sum to zero over any one atom, since moving the whole crystal costs nothing. The cut-off breaks that rule slightly, and restoring it changed them by 1.63%.

#### Widths

A mode decays into two others, or merges with one, at a rate given by the golden rule, and its width is that rate over 2π. The sum runs over a mesh of 252 wave vectors, of which 80 are distinct, with tetrahedra for the conservation of energy. Natural isotopes add a width that doesn't depend on temperature. Widths here are full widths in THz, and a lifetime is τ = 1/(2π × width). These are the optical modes at Γ. The rule fails for a mode that is wider than its frequency, and overstates the isotopes' width in a flat branch. No separate long-range electric term is added to the phonons, so the splitting of longitudinal from transverse optical modes is missing at Γ and rough near it.

| Mode | THz | Width at 100 K | 300 K | 600 K | From isotopes | Lifetime at 300 K (ps) |
| --- | --- | --- | --- | --- | --- | --- |
| 4 | 0.51 | 0.0152 | 0.0470 | 0.0942 | 0.0000 | 3.39 |
| 5 | 0.56 | 0.0074 | 0.0234 | 0.0470 | 0.0000 | 6.81 |
| 6 | 0.62 | 0.0127 | 0.0396 | 0.0795 | 0.0000 | 4.02 |
| 7 | 0.63 | 0.0105 | 0.0331 | 0.0664 | 0.0000 | 4.81 |
| 8 | 0.66 | 0.0597 | 0.1847 | 0.3705 | 0.0000 | 0.862 |
| 9 | 0.72 | 0.0093 | 0.0293 | 0.0589 | 0.0000 | 5.43 |
| 10 | 0.81 | 0.0109 | 0.0353 | 0.0711 | 0.0000 | 4.51 |
| 11 | 0.86 | 0.0368 | 0.1148 | 0.2304 | 0.0001 | 1.39 |
| 12 | 0.90 | 0.0265 | 0.0835 | 0.1678 | 0.0000 | 1.91 |
| 13 | 0.91 | 0.0302 | 0.0949 | 0.1908 | 0.0000 | 1.68 |
| 14 | 0.93 | 0.0150 | 0.0473 | 0.0952 | 0.0000 | 3.36 |
| 15 | 1.04 | 0.0236 | 0.0742 | 0.1491 | 0.0000 | 2.14 |
| 16 | 1.13 | 0.0148 | 0.0470 | 0.0946 | 0.0001 | 3.38 |
| 17 | 1.18 | 0.0334 | 0.1031 | 0.2068 | 0.0000 | 1.54 |
| 18 | 1.22 | 0.0270 | 0.0884 | 0.1784 | 0.0000 | 1.80 |
| 19 | 1.24 | 0.0291 | 0.0902 | 0.1810 | 0.0000 | 1.76 |
| 20 | 1.26 | 0.0254 | 0.0806 | 0.1621 | 0.0000 | 1.97 |
| 21 | 1.28 | 0.0311 | 0.0978 | 0.1966 | 0.0000 | 1.63 |
| 22 | 1.43 | 0.0295 | 0.0941 | 0.1894 | 0.0000 | 1.69 |
| 23 | 1.44 | 0.0206 | 0.0647 | 0.1299 | 0.0000 | 2.46 |
| 24 | 1.48 | 0.0242 | 0.0807 | 0.1630 | 0.0000 | 1.97 |
| 25 | 1.52 | 0.0538 | 0.1650 | 0.3307 | 0.0000 | 0.965 |
| 26 | 1.64 | 0.0331 | 0.1033 | 0.2075 | 0.0000 | 1.54 |
| 27 | 1.70 | 0.0408 | 0.1249 | 0.2502 | 0.0000 | 1.27 |
| 28 | 1.77 | 0.0640 | 0.1959 | 0.3927 | 0.0000 | 0.812 |
| 29 | 1.80 | 0.0185 | 0.0573 | 0.1151 | 0.0000 | 2.78 |
| 30 | 1.92 | 0.0312 | 0.0994 | 0.2001 | 0.0000 | 1.60 |
| 31 | 1.96 | 0.0556 | 0.1722 | 0.3456 | 0.0000 | 0.924 |
| 32 | 1.97 | 0.0418 | 0.1369 | 0.2763 | 0.0000 | 1.16 |
| 33 | 2.01 | 0.0384 | 0.1242 | 0.2502 | 0.0000 | 1.28 |
| 34 | 2.02 | 0.0650 | 0.1996 | 0.4001 | 0.0000 | 0.797 |
| 35 | 2.03 | 0.0439 | 0.1321 | 0.2644 | 0.0000 | 1.20 |
| 36 | 2.07 | 0.0395 | 0.1214 | 0.2434 | 0.0000 | 1.31 |
| 37 | 2.09 | 0.0312 | 0.0985 | 0.1981 | 0.0000 | 1.61 |
| 38 | 2.28 | 0.0370 | 0.1140 | 0.2285 | 0.0000 | 1.40 |
| 39 | 2.40 | 0.0375 | 0.1152 | 0.2309 | 0.0000 | 1.38 |
| 40 | 2.45 | 0.1244 | 0.3794 | 0.7602 | 0.0002 | 0.419 |
| 41 | 2.57 | 0.0375 | 0.1157 | 0.2321 | 0.0000 | 1.38 |
| 42 | 2.63 | 0.0918 | 0.2805 | 0.5621 | 0.0000 | 0.567 |
| 43 | 2.71 | 0.1089 | 0.3319 | 0.6648 | 0.0000 | 0.480 |
| 44 | 2.82 | 0.1259 | 0.3830 | 0.7671 | 0.0004 | 0.415 |
| 45 | 2.82 | 0.1553 | 0.4685 | 0.9377 | 0.0002 | 0.340 |
| 46 | 2.83 | 0.1016 | 0.3084 | 0.6175 | 0.0002 | 0.516 |
| 47 | 2.86 | 0.0737 | 0.2257 | 0.4525 | 0.0001 | 0.705 |
| 48 | 3.00 | 0.0808 | 0.2463 | 0.4934 | 0.0001 | 0.646 |
| 49 | 3.07 | 0.0694 | 0.2122 | 0.4252 | 0.0000 | 0.750 |
| 50 | 3.16 | 0.2010 | 0.6095 | 1.2203 | 0.0001 | 0.261 |
| 51 | 3.22 | 0.0584 | 0.1748 | 0.3496 | 0.0000 | 0.910 |
| 52 | 3.35 | 0.0479 | 0.1394 | 0.2779 | 0.0001 | 1.14 |
| 53 | 3.50 | 0.0526 | 0.1566 | 0.3129 | 0.0005 | 1.01 |
| 54 | 3.51 | 0.0870 | 0.2664 | 0.5340 | 0.0002 | 0.597 |
| 55 | 3.53 | 0.0565 | 0.1695 | 0.3391 | 0.0010 | 0.933 |
| 56 | 3.59 | 0.0890 | 0.2697 | 0.5401 | 0.0000 | 0.590 |
| 57 | 3.60 | 0.0616 | 0.1838 | 0.3675 | 0.0003 | 0.865 |
| 58 | 3.64 | 0.1115 | 0.3235 | 0.6451 | 0.0005 | 0.491 |
| 59 | 3.67 | 0.0648 | 0.1895 | 0.3781 | 0.0003 | 0.838 |
| 60 | 3.75 | 0.0775 | 0.2248 | 0.4482 | 0.0008 | 0.705 |
| 61 | 3.81 | 0.1224 | 0.3527 | 0.7027 | 0.0008 | 0.450 |
| 62 | 3.87 | 0.1136 | 0.3268 | 0.6509 | 0.0004 | 0.486 |
| 63 | 3.93 | 0.0973 | 0.2810 | 0.5600 | 0.0007 | 0.565 |
| 64 | 4.00 | 0.1029 | 0.2942 | 0.5856 | 0.0003 | 0.541 |
| 65 | 4.17 | 0.0946 | 0.2695 | 0.5362 | 0.0002 | 0.590 |
| 66 | 4.25 | 0.0696 | 0.1977 | 0.3933 | 0.0023 | 0.796 |
| 67 | 4.36 | 0.0985 | 0.2835 | 0.5648 | 0.0000 | 0.561 |
| 68 | 4.47 | 0.1060 | 0.3018 | 0.6005 | 0.0000 | 0.527 |
| 69 | 4.94 | 0.1333 | 0.3733 | 0.7415 | 0.0000 | 0.426 |
| 70 | 5.12 | 0.2085 | 0.5754 | 1.1411 | 0.0000 | 0.277 |
| 71 | 5.25 | 0.0261 | 0.0716 | 0.1420 | 0.0000 | 2.22 |
| 72 | 5.43 | 0.0101 | 0.0275 | 0.0546 | 0.0000 | 5.78 |

Over the whole mesh at 300 K, with the branches numbered by frequency and the means weighted by heat capacity:

| Branch | Mean THz | Heat capacity (kJ/(m³ K)) | Mean speed (km/s) | Mean width (THz) | Particle conductivity (mW/(m K)) |
| --- | --- | --- | --- | --- | --- |
| 1 | 0.53 | 16.0 | 0.501 | 0.0540 | 18.4 |
| 2 | 0.59 | 16.1 | 0.467 | 0.0515 | 18.2 |
| 3 | 0.67 | 16.1 | 0.470 | 0.0473 | 12.9 |
| 4 | 0.72 | 16.2 | 0.411 | 0.0494 | 5.2 |
| 5 | 0.77 | 16.2 | 0.368 | 0.0648 | 3.6 |
| 6 | 0.81 | 16.1 | 0.381 | 0.0701 | 3.2 |
| 7 | 0.87 | 16.1 | 0.348 | 0.0728 | 1.9 |
| 8 | 0.90 | 16.1 | 0.359 | 0.0722 | 2.6 |
| 9 | 0.94 | 16.1 | 0.311 | 0.0682 | 2.0 |
| 10 | 0.97 | 16.1 | 0.318 | 0.0639 | 1.9 |
| 11 | 1.01 | 16.1 | 0.292 | 0.0684 | 1.4 |
| 12 | 1.05 | 16.1 | 0.269 | 0.0720 | 1.1 |
| 13 | 1.10 | 16.1 | 0.368 | 0.0756 | 2.0 |
| 14 | 1.14 | 16.1 | 0.397 | 0.0678 | 2.3 |
| 15 | 1.19 | 16.1 | 0.363 | 0.0796 | 1.7 |
| 16 | 1.23 | 16.1 | 0.396 | 0.0807 | 2.1 |
| 17 | 1.28 | 16.1 | 0.361 | 0.0857 | 1.7 |
| 18 | 1.33 | 16.1 | 0.348 | 0.0893 | 1.6 |
| 19 | 1.39 | 16.1 | 0.312 | 0.1059 | 1.1 |
| 20 | 1.43 | 16.1 | 0.319 | 0.1435 | 0.8 |
| 21 | 1.50 | 16.1 | 0.386 | 0.1431 | 1.2 |
| 22 | 1.55 | 16.1 | 0.358 | 0.1428 | 1.1 |
| 23 | 1.60 | 16.1 | 0.334 | 0.1382 | 1.0 |
| 24 | 1.63 | 16.1 | 0.320 | 0.1336 | 0.9 |
| 25 | 1.68 | 16.1 | 0.349 | 0.1265 | 1.2 |
| 26 | 1.71 | 16.1 | 0.283 | 0.1256 | 0.8 |
| 27 | 1.77 | 16.1 | 0.306 | 0.1473 | 0.9 |
| 28 | 1.82 | 16.1 | 0.262 | 0.1466 | 0.8 |
| 29 | 1.90 | 16.0 | 0.196 | 0.1408 | 0.4 |
| 30 | 1.95 | 16.0 | 0.160 | 0.1417 | 0.2 |
| 31 | 1.99 | 16.0 | 0.210 | 0.1420 | 0.4 |
| 32 | 2.03 | 16.0 | 0.241 | 0.1506 | 0.5 |
| 33 | 2.09 | 16.0 | 0.246 | 0.1622 | 0.5 |
| 34 | 2.13 | 16.0 | 0.225 | 0.1621 | 0.3 |
| 35 | 2.18 | 16.0 | 0.281 | 0.1707 | 0.6 |
| 36 | 2.22 | 16.0 | 0.282 | 0.1624 | 0.6 |
| 37 | 2.26 | 16.0 | 0.329 | 0.1521 | 0.9 |
| 38 | 2.32 | 16.0 | 0.247 | 0.1597 | 0.4 |
| 39 | 2.40 | 16.0 | 0.242 | 0.2109 | 0.4 |
| 40 | 2.44 | 16.0 | 0.236 | 0.2133 | 0.3 |
| 41 | 2.50 | 16.0 | 0.218 | 0.1552 | 0.4 |
| 42 | 2.56 | 15.9 | 0.324 | 0.1548 | 0.9 |
| 43 | 2.80 | 15.9 | 0.179 | 0.2577 | 0.1 |
| 44 | 2.84 | 15.9 | 0.149 | 0.2735 | 0.1 |
| 45 | 2.89 | 15.9 | 0.218 | 0.2838 | 0.2 |
| 46 | 2.93 | 15.9 | 0.261 | 0.3081 | 0.3 |
| 47 | 3.02 | 15.9 | 0.274 | 0.3664 | 0.2 |
| 48 | 3.08 | 15.8 | 0.284 | 0.4111 | 0.2 |
| 49 | 3.15 | 15.8 | 0.306 | 0.2521 | 0.5 |
| 50 | 3.19 | 15.8 | 0.263 | 0.2461 | 0.4 |
| 51 | 3.24 | 15.8 | 0.224 | 0.2676 | 0.3 |
| 52 | 3.33 | 15.8 | 0.225 | 0.1983 | 0.3 |
| 53 | 3.42 | 15.8 | 0.305 | 0.1819 | 0.6 |
| 54 | 3.46 | 15.8 | 0.357 | 0.1907 | 0.7 |
| 55 | 3.51 | 15.8 | 0.327 | 0.1842 | 0.9 |
| 56 | 3.55 | 15.7 | 0.285 | 0.1961 | 0.6 |
| 57 | 3.61 | 15.7 | 0.367 | 0.2704 | 0.7 |
| 58 | 3.64 | 15.7 | 0.353 | 0.2697 | 0.8 |
| 59 | 3.75 | 15.7 | 0.144 | 0.4432 | 0.1 |
| 60 | 3.79 | 15.7 | 0.122 | 0.5218 | 0.0 |
| 61 | 3.87 | 15.7 | 0.178 | 0.3215 | 0.1 |
| 62 | 3.91 | 15.7 | 0.192 | 0.3005 | 0.1 |
| 63 | 3.99 | 15.6 | 0.276 | 0.3177 | 0.2 |
| 64 | 4.07 | 15.6 | 0.220 | 0.2844 | 0.2 |
| 65 | 4.17 | 15.6 | 0.408 | 0.2607 | 1.0 |
| 66 | 4.24 | 15.6 | 0.247 | 0.2135 | 0.3 |
| 67 | 4.37 | 15.5 | 0.300 | 0.2709 | 0.4 |
| 68 | 4.44 | 15.5 | 0.418 | 0.2858 | 0.7 |
| 69 | 4.90 | 15.4 | 0.210 | 0.3767 | 0.1 |
| 70 | 4.98 | 15.3 | 0.253 | 0.4170 | 0.2 |
| 71 | 5.25 | 15.3 | 0.090 | 0.0902 | 0.1 |
| 72 | 5.36 | 15.2 | 0.179 | 0.0381 | 0.8 |

The heat capacity comes to 1.15 MJ/(m³ K), and the last column to 0.112 W/(m K). The mean mode moves at 0.29 km/s and has a width of 0.18 THz, against a mean spacing between branches of 5.47/72 = 0.076 THz. Weighted by the particle conductivity, the median speed is 0.69 km/s, the median lifetime 3.7 ps and the median mean free path 2.1 nm.

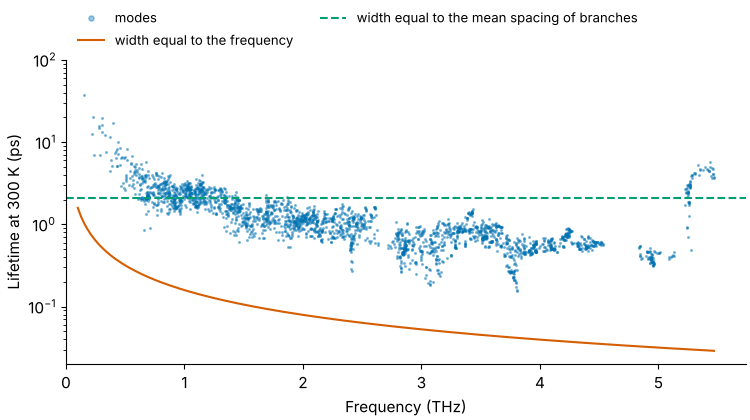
The lifetimes at 300 K of 2,500 modes of F1, picked at random from the mesh's distinct wave vectors. Modes below the dashed line overlap their neighbours, as do some above it where branches crowd. Below the solid line a mode would hardly oscillate, and none of those drawn lies there.

#### The conductivity

Conductivities are in W/(m K). x, y and z are the Cartesian axes in which the conventional cell's unit vectors are a = (1.000, 0.000, 0.000), b = (0.000, 1.000, 0.000), c = (−0.157, 0.000, 0.988).

| T (K) | xx | yy | zz | yz | xz | xy | Mean as particles | Mean between branches | Mean in total | Width ÷ frequency, capped at 100%, mean by heat capacity |
| --- | --- | --- | --- | --- | --- | --- | --- | --- | --- | --- |
| 50 | 0.357 | 1.479 | 0.436 | 0.000 | 0.023 | 0.000 | 0.696 | 0.061 | 0.757 | 1.2% |
| 100 | 0.205 | 0.819 | 0.290 | 0.000 | 0.008 | 0.000 | 0.337 | 0.101 | 0.438 | 2.5% |
| 150 | 0.164 | 0.609 | 0.253 | 0.000 | 0.003 | 0.000 | 0.224 | 0.118 | 0.342 | 3.8% |
| 200 | 0.146 | 0.503 | 0.237 | 0.000 | 0.001 | 0.000 | 0.168 | 0.128 | 0.295 | 5.1% |
| 300 | 0.131 | 0.395 | 0.225 | 0.000 | −0.001 | 0.000 | 0.112 | 0.139 | 0.251 | 7.6% |
| 400 | 0.126 | 0.340 | 0.221 | 0.000 | −0.002 | 0.000 | 0.084 | 0.145 | 0.229 | 10.2% |
| 500 | 0.124 | 0.307 | 0.220 | 0.000 | −0.003 | 0.000 | 0.067 | 0.150 | 0.217 | 12.7% |
| 600 | 0.123 | 0.284 | 0.219 | 0.000 | −0.003 | 0.000 | 0.056 | 0.153 | 0.209 | 15.3% |
| 750 | 0.123 | 0.261 | 0.218 | 0.000 | −0.004 | 0.000 | 0.045 | 0.156 | 0.201 | 19.1% |
| 900 | 0.124 | 0.244 | 0.218 | 0.000 | −0.004 | 0.000 | 0.037 | 0.158 | 0.195 | 23.0% |

At 300 K the principal values are 0.131, 0.225 and 0.395, and the terms between branches give 55% of the mean. From 300 to 600 K the mean goes as T to the power −0.26, where particles with a classical heat capacity would give −1. The value at 50 K hangs on few modes, and is the least sure.

With the heat capacity C, the mean conductivity gives the diffusivity κ/C, which sets how fast a change of temperature spreads, and the effusivity √(κC), which sets how much heat a surface takes up.

| T (K) | κ (W/(m K)) | C (MJ/(m³ K)) | Diffusivity (mm²/s) | Effusivity (W √s/(m² K)) |
| --- | --- | --- | --- | --- |
| 100 | 0.438 | 1.02 | 0.431 | 670 |
| 300 | 0.251 | 1.15 | 0.219 | 540 |
| 600 | 0.209 | 1.16 | 0.180 | 490 |

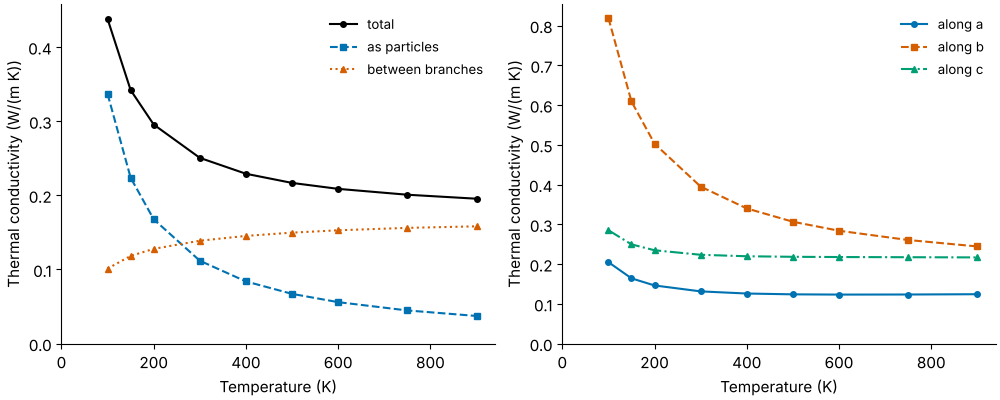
The lattice's thermal conductivity of F1, from the first run (on a mesh, with Lorentzian lines), as the mean over directions with its two parts (left), and in total along the conventional cell's axes (right).

#### Which phonons carry it

| Frequency (THz) | Particle conductivity at 300 K (mW/(m K)) |
| --- | --- |
| 0.00 to 0.27 | 11.6 |
| 0.27 to 0.55 | 34.1 |
| 0.55 to 0.82 | 16.7 |
| 0.82 to 1.09 | 12.5 |
| 1.09 to 1.37 | 9.9 |
| 1.37 to 1.64 | 5.5 |
| 1.64 to 1.92 | 3.7 |
| 1.92 to 2.19 | 2.7 |
| 2.19 to 2.46 | 2.4 |
| 2.46 to 2.74 | 1.3 |
| 2.74 to 3.01 | 0.9 |
| 3.01 to 3.28 | 1.4 |
| 3.28 to 3.56 | 2.4 |
| 3.56 to 3.83 | 2.4 |
| 3.83 to 4.10 | 0.7 |
| 4.10 to 4.38 | 1.5 |
| 4.38 to 4.65 | 0.8 |
| 4.65 to 4.93 | 0.2 |
| 4.93 to 5.20 | 0.2 |
| 5.20 to 5.47 | 0.9 |

| Mean free path up to (nm) | Share of the particle conductivity |
| --- | --- |
| 0.12 | 0.7% |
| 0.24 | 3.9% |
| 0.48 | 12.5% |
| 0.96 | 31.5% |
| 1.9 | 49.0% |
| 3.9 | 58.7% |
| 7.7 | 69.9% |
| 15 | 80.9% |
| 31 | 90.1% |

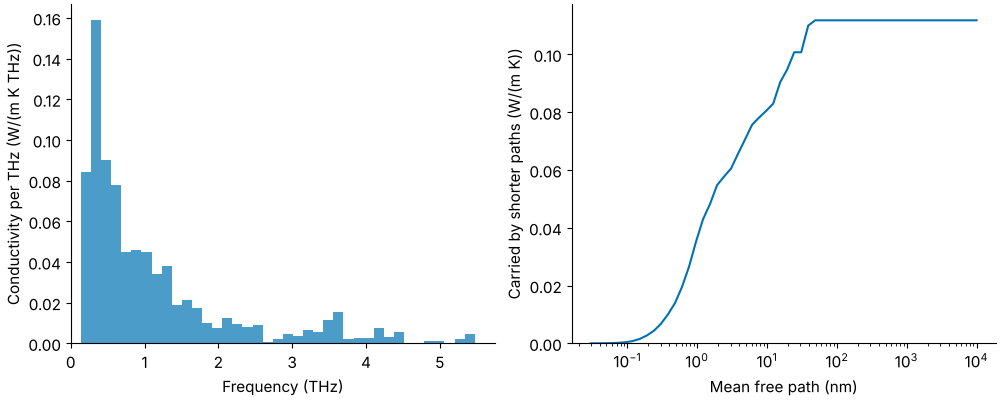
Which phonons of F1 carry the particle part of the conductivity at 300 K, by frequency (left) and accumulated over mean free path (right). Half of it comes from under 0.7 THz, and half from paths shorter than 2.1 nm.

Walls a distance L apart add a rate of about v/L to each mode. This is the mean conductivity with them, taking the terms between branches as unchanged, beside that of an isotopically pure crystal.

| T (K) | Large crystal | L = 10 nm | L = 30 nm | L = 100 nm | L = 1,000 nm | No isotopes |
| --- | --- | --- | --- | --- | --- | --- |
| 100 | 0.438 | 0.275 | 0.332 | 0.383 | 0.429 | 0.438 |
| 300 | 0.251 | 0.217 | 0.232 | 0.243 | 0.250 | 0.251 |
| 600 | 0.209 | 0.197 | 0.203 | 0.207 | 0.208 | 0.209 |

#### Convergence

At 300 K, as means over directions in W/(m K):

| Run | Wave vectors | Range of the constants (Å) | As particles | Between branches | Total |
| --- | --- | --- | --- | --- | --- |
| Main | 252 | 7.05 | 0.112 | 0.139 | 0.251 |
| Coarser mesh | 80 | 7.05 | 0.091 | 0.144 | 0.235 |
| Coarser mesh and shorter range | 80 | 5.77 | 0.099 | 0.143 | 0.242 |

The runs' differences give an error bar on the mean at 300 K. Where the finer mesh gives more, what a mesh misses is taken to go as its spacing.

| Source | Arithmetic | Change (W/(m K)) |
| --- | --- | --- |
| Mesh, carried on to an endless one | (0.251 − 0.235)/(∛(252/80) − 1) | 0.034 |
| Range of the constants | 0.242 − 0.235 | 0.007 |

The root of the sum of their squares is 0.035 W/(m K).

A finite mesh misses the longest sound waves, and relaxation times treat collisions that keep the crystal momentum as if they resisted the flow. Both tend to make the value too low, and leaving out four-phonon scattering and defects makes it too high.

### The polymorph's values

At 300 K the mean is 0.25 ± 0.03 W/(m K). That bar is the mean's alone, and covers the mesh and the range of the third-order constants, but those constants weren't tested against DFT for F1. It doesn't cover the harmonic supercell's size, four-phonon scattering, the shift of frequencies with temperature or defects, which may matter more.

At 300 K F1 conducts 0.131, 0.395 and 0.223 W/(m K) along its conventional axes a, b and c. Half of its particle part comes from mean free paths under 2.1 nm, and grains of 30 nm would bring the mean down to 0.232 W/(m K).

A screw axis or glide plane pairs bands on the zone's faces. Where the mesh has points there, their heat can be counted as coherence, so that share may be too high and the particle part too low. The total is hardly affected, but the figures for grains and free paths rest on the particle part. The potential has no spins, so magnetic order, its heat capacity and its coupling to the lattice are left out. In F1 40% of the rms force at 300 K isn't harmonic, so its values at that temperature and above are rough. No separate long-range electric term is added to the phonons, so the splitting of longitudinal from transverse optical modes is missing at Γ and rough near it. The values are for a perfect crystal, and assume that the phase survives at each temperature.





## Inelastic neutron scattering of polymorph F1

The phonons here are calculated in the learned interatomic potential that was used for the structure search.

A neutron that creates a phonon loses that phonon's energy, so the scattering at each momentum transfer Q maps the spectrum. For one mode of angular frequency ω and eigenvector e, the strength is |Σ b·exp(−Q·U·Q/2)·(Q·e)/√m|²·(n + 1)·ħ/(2ω). Σ runs over the primitive cell's N atoms, b is the natural element's coherent scattering length in pymatgen's table, U the atom's mean square displacement, m its mass and n the mode's occupation. The dynamical matrix is taken at Q with the atoms' positions in its phases, so e already holds the phase factor through which the atoms interfere. S(Q, E) is the sum of the strengths in an energy bin, averaged over the directions of Q, and divided by N and by the bin's width. Modes under 0.1 THz are left out.

Polymorph F1's values are those of ordering F1-1 (P2_1, 24 atoms) alone. It stands for 100% of the weight at 300 K, which is its own and that of any other orderings that weren't calculated and are assigned to it. It is periodic, so disorder among the sites isn't included.

### Polymorph F1

The phonons are the learned potential's, from a supercell of 192 atoms. In each of 40 shells of Q, 0.25 1/Å thick, 100 vectors were drawn at random. The table gives S(Q, E) in thousandths of fm² per meV and atom, averaged over ranges of Q in 1/Å. Empty rows are skipped. Below the optical modes the scattering comes from few of the vectors, and is the least sure. Warming fills the low modes, but its thermal factor also weakens every one-phonon line, so the warm spectrum can lie under the cold one at high energies.

| Energy (meV) | 20 K, Q 0 to 2 | 20 K, Q 2 to 4 | 20 K, Q 4 to 6 | 20 K, Q 6 to 8 | 20 K, Q 8 to 10 | 300 K, Q 2 to 10 |
| --- | --- | --- | --- | --- | --- | --- |
| 0.0 to 0.6 | 0.3 | 28.2 | 21.0 | 19.0 | 51.3 | 155.6 |
| 0.6 to 1.2 | 5.5 | 34.4 | 68.6 | 137.2 | 269.7 | 425.7 |
| 1.2 to 1.8 | 5.7 | 42.4 | 116.7 | 198.5 | 286.8 | 477.9 |
| 1.8 to 2.4 | 6.7 | 62.4 | 185.4 | 329.0 | 506.1 | 640.8 |
| 2.4 to 2.9 | 10.1 | 128.8 | 318.5 | 631.4 | 854.2 | 871.9 |
| 2.9 to 3.5 | 10.7 | 115.8 | 277.9 | 525.9 | 772.1 | 742.6 |
| 3.5 to 4.1 | 11.0 | 122.0 | 293.5 | 573.4 | 753.3 | 721.7 |
| 4.1 to 4.7 | 11.5 | 118.9 | 292.7 | 533.8 | 821.4 | 652.1 |
| 4.7 to 5.3 | 7.8 | 64.4 | 160.6 | 273.5 | 430.0 | 351.3 |
| 5.3 to 5.9 | 7.8 | 60.6 | 155.8 | 291.3 | 431.3 | 327.9 |
| 5.9 to 6.5 | 7.2 | 60.0 | 157.7 | 290.0 | 409.0 | 302.9 |
| 6.5 to 7.1 | 5.5 | 45.8 | 119.3 | 205.0 | 320.0 | 212.2 |
| 7.1 to 7.6 | 5.2 | 37.2 | 96.5 | 177.0 | 258.8 | 168.9 |
| 7.6 to 8.2 | 7.4 | 46.5 | 121.5 | 211.6 | 315.0 | 195.6 |
| 8.2 to 8.8 | 5.3 | 40.5 | 101.1 | 186.1 | 291.8 | 169.8 |
| 8.8 to 9.4 | 4.6 | 31.5 | 80.0 | 153.3 | 212.6 | 128.0 |
| 9.4 to 10.0 | 4.8 | 27.9 | 78.0 | 129.2 | 208.8 | 111.5 |
| 10.0 to 10.6 | 4.0 | 26.1 | 65.3 | 119.7 | 181.3 | 98.4 |
| 10.6 to 11.2 | 0.9 | 5.3 | 14.9 | 23.8 | 39.8 | 21.4 |
| 11.2 to 11.8 | 3.0 | 16.7 | 43.9 | 74.9 | 107.9 | 53.0 |
| 11.8 to 12.4 | 4.4 | 24.8 | 60.7 | 104.3 | 164.8 | 72.8 |
| 12.4 to 12.9 | 3.9 | 22.4 | 55.5 | 104.0 | 163.5 | 66.5 |
| 12.9 to 13.5 | 3.5 | 20.6 | 57.3 | 93.7 | 153.0 | 61.5 |
| 13.5 to 14.1 | 4.3 | 22.6 | 63.7 | 110.6 | 168.8 | 66.2 |
| 14.1 to 14.7 | 4.1 | 23.8 | 60.3 | 103.9 | 148.8 | 64.6 |
| 14.7 to 15.3 | 3.0 | 19.5 | 47.1 | 86.7 | 126.2 | 53.3 |
| 15.3 to 15.9 | 5.2 | 26.9 | 66.2 | 118.5 | 171.3 | 59.8 |
| 15.9 to 16.5 | 3.6 | 16.2 | 46.5 | 76.4 | 124.0 | 44.4 |
| 16.5 to 17.1 | 2.4 | 13.1 | 34.9 | 66.2 | 95.3 | 36.2 |
| 17.1 to 17.7 | 2.2 | 12.7 | 33.3 | 59.5 | 80.8 | 33.0 |
| 17.7 to 18.2 | 1.1 | 7.8 | 22.9 | 40.4 | 54.8 | 22.6 |
| 18.2 to 18.8 | 1.2 | 8.2 | 19.4 | 40.2 | 57.7 | 23.2 |
| 18.8 to 19.4 | 0.1 | 0.1 | 0.7 | 0.8 | 1.2 | 0.5 |
| 19.4 to 20.0 | 0.0 | 0.3 | 1.4 | 3.0 | 1.9 | 1.2 |
| 20.0 to 20.6 | 0.8 | 8.3 | 25.1 | 42.3 | 60.0 | 23.1 |
| 20.6 to 21.2 | 0.2 | 1.6 | 3.7 | 7.1 | 10.1 | 3.4 |
| 21.2 to 21.8 | 0.9 | 4.5 | 11.1 | 21.2 | 31.8 | 7.4 |
| 21.8 to 22.4 | 0.7 | 3.2 | 7.3 | 13.8 | 21.7 | 4.8 |
| 22.4 to 22.9 | 0.3 | 1.4 | 3.9 | 7.0 | 10.9 | 2.3 |

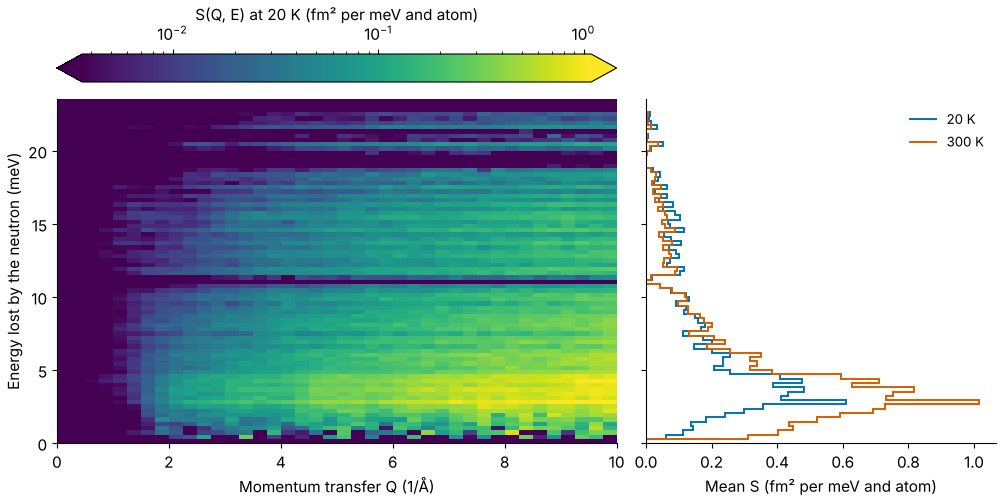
The coherent one-phonon scattering by a powder of F1 at 20 K (left, on a logarithmic scale), and its mean over Q from 2 to 10 1/Å at two temperatures (right). The speckle comes from sampling 100 vectors in each shell of Q.

These are the peaks of the mean spectrum at 20 K. A peak is a bin, 0.29 meV wide, that stands over three combined standard errors above the dip between it and any higher one. The search starts after the first bin that lies wholly above 0.1 THz, and at most the ten highest are listed.

| Energy (meV) | THz | S (fm² per meV and atom) | Standard error of S over ten batches of directions |
| --- | --- | --- | --- |
| 2.8 | 0.68 | 0.6111 | ±0.0177 |
| 3.7 | 0.89 | 0.4829 | ±0.0066 |
| 4.3 | 1.03 | 0.4754 | ±0.0085 |
| 6.0 | 1.46 | 0.2573 | ±0.0068 |
| 6.9 | 1.67 | 0.2001 | ±0.0034 |
| 8.1 | 1.96 | 0.1785 | ±0.0036 |
| 9.9 | 2.38 | 0.1306 | ±0.0024 |
| 11.9 | 2.88 | 0.1144 | ±0.0023 |
| 13.7 | 3.31 | 0.1074 | ±0.0022 |
| 14.6 | 3.52 | 0.1145 | ±0.0026 |

### Limits

As a test, six supercells were drawn from the harmonic phonons' own distribution of displacements, with zero-point motion. This is the rms force that the harmonic constants miss in them, as a share of the whole, at the first of 100, 300 and 600 K where it passes 40%. A large share need not shift an element's mean frequency much.

| T (K) | All atoms of F1 | Mn | Sr | Ag | I |
| --- | --- | --- | --- | --- | --- |
| 300 | 40% | 39% | 35% | 55% | 36% |

The bars cover the sampling alone. Incoherent scattering, absorption, scattering by several phonons and the modes' widths are left out, as is which Q and E an instrument can reach. In F1 40% of the rms force at 300 K isn't harmonic, so its values at that temperature and above are rough. No separate long-range electric term is added to the phonons, so the splitting of longitudinal from transverse optical modes is missing at Γ and rough near it. The potential has no spins, and magnetic scattering is left out.

## Powder patterns and thermal motion of polymorph F1

DFT here is VASP in r²SCAN+rVV10.

The phonons here are calculated in the learned interatomic potential that was used for the structure search.

A powder pattern is how a laboratory would recognise the phase. The lines' places follow from the cell by Bragg's law, λ = 2d sin θ, and their strengths from the structure factor F = Σ f·exp(−2π² g·U·g)·exp(2πi g·r), summed over the atoms. Here g is the reciprocal vector of length 1/d, r an atom's place, U its tensor of mean square displacements, and f its scattering strength. For X-rays f starts at the atomic number and falls with sin θ/λ, and for neutrons it's a fixed length, which doesn't grow with the atomic number. Both come from standard tables for neutral, natural atoms. The wavelength is set to λ = 1.5406 Å (copper Kα₁) throughout.

Polymorph F1's values are those of ordering F1-1 (P2_1, 24 atoms) alone. It stands for 100% of the weight at 300 K, which is its own and that of any other orderings that weren't calculated and are assigned to it. It is periodic, so disorder among the sites isn't included.

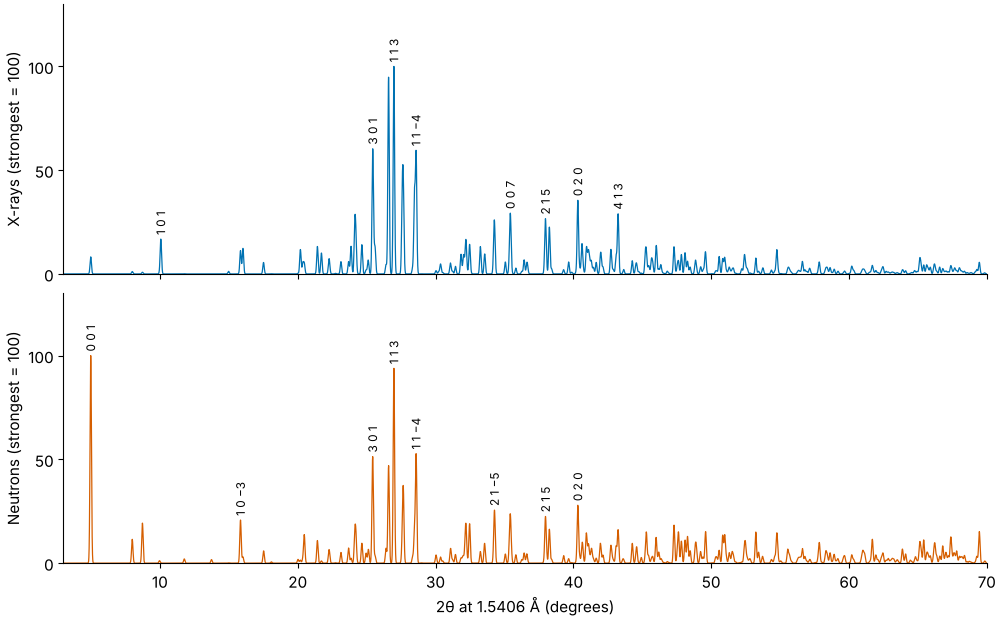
The calculated powder pattern of F1, for X-rays (top) and neutrons (bottom). Lines are given a full width of 0.12°, and some strong peaks are labelled, in the conventional cell of F1, by the reflection that adds the most at their top.

### Polymorph F1

DFT's static cell, in P2_1, has a = 11.012, b = 4.427 and c = 17.923 Å, with α = 90.0°, β = 98.9° and γ = 90.0°. The thermal strain comes from the learned potential's phonons in twelve strained cells. To first order it is the elastic compliance times Σ E·γ/V, where E is a mode's energy with its zero-point part, γ its Grüneisen tensor and V the volume. At 300 K that gives 1.61%, 0.96% and 0.13% along a, b and c. The cell then has a = 11.190, b = 4.470 and c = 17.947 Å, with α = 90.0°, β = 99.0° and γ = 90.0°, which is 2.7% larger in volume. The fractional coordinates are left as DFT's.

#### Thermal motion

An atom of mass m has U = Σ E·e·e*/(m·ω²), averaged over the mesh's wave vectors and summed over the branches, where E is a mode's energy with its zero-point part and e the atom's part of its eigenvector. These come from the learned potential's harmonic phonons, on a mesh of 20×8×4. A finite mesh misses a little of the longest waves' motion. At 300 K the distinct sites have the following, in Å², with B = 8π²U for the mean.

| Element and Wyckoff letter | x | y | z | Least U | Middle | Greatest | Mean U | B |
| --- | --- | --- | --- | --- | --- | --- | --- | --- |
| Mn a | 0.0172 | 0.6690 | 0.4024 | 0.0200 | 0.0216 | 0.0319 | 0.0245 | 1.94 |
| Sr a | 0.0016 | 0.1739 | 0.1439 | 0.0156 | 0.0277 | 0.0286 | 0.0240 | 1.89 |
| Ag a | 0.5931 | 0.5980 | 0.0181 | 0.0353 | 0.0483 | 0.0596 | 0.0477 | 3.77 |
| Ag a | 0.3128 | 0.1568 | 0.2542 | 0.0275 | 0.0337 | 0.0542 | 0.0384 | 3.03 |
| I a | 0.7664 | 0.1762 | 0.8426 | 0.0194 | 0.0235 | 0.0298 | 0.0242 | 1.91 |
| I a | 0.8547 | 0.6726 | 0.0241 | 0.0186 | 0.0226 | 0.0234 | 0.0215 | 1.70 |
| I a | 0.5190 | 0.6608 | 0.4316 | 0.0269 | 0.0311 | 0.0465 | 0.0348 | 2.75 |
| I a | 0.8867 | 0.6744 | 0.2525 | 0.0166 | 0.0240 | 0.0339 | 0.0248 | 1.96 |
| I a | 0.1792 | 0.1698 | 0.3732 | 0.0192 | 0.0215 | 0.0397 | 0.0268 | 2.11 |
| I a | 0.5504 | 0.3823 | 0.2955 | 0.0246 | 0.0320 | 0.0393 | 0.0320 | 2.52 |
| I a | 0.8603 | 0.1680 | 0.4436 | 0.0182 | 0.0200 | 0.0207 | 0.0196 | 1.55 |
| I a | 0.5705 | 0.1111 | 0.1203 | 0.0240 | 0.0391 | 0.0547 | 0.0393 | 3.10 |

| T (K) | Mean U of Mn | Mean U of Sr | Mean U of Ag | Mean U of I |
| --- | --- | --- | --- | --- |
| 0 | 0.0032 | 0.0025 | 0.0033 | 0.0024 |
| 100 | 0.0088 | 0.0084 | 0.0147 | 0.0096 |
| 200 | 0.0165 | 0.0161 | 0.0288 | 0.0187 |
| 300 | 0.0245 | 0.0240 | 0.0431 | 0.0279 |
| 400 | 0.0325 | 0.0319 | 0.0574 | 0.0371 |
| 600 | 0.0487 | 0.0477 | 0.0860 | 0.0556 |
| 900 | 0.0729 | 0.0715 | 0.1289 | 0.0834 |

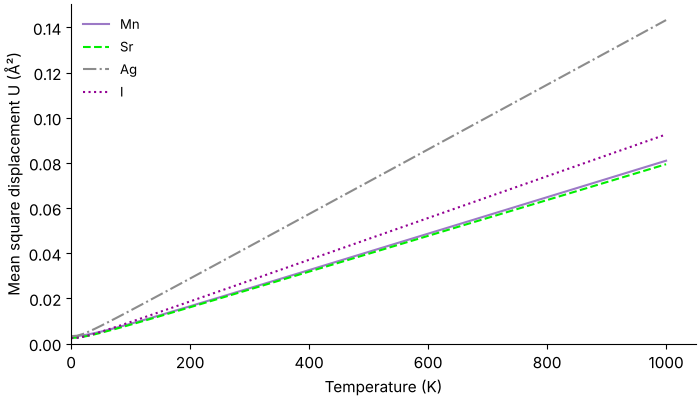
The harmonic mean square displacement along one direction in F1, averaged over directions and over each element's atoms. What remains at 0 K is zero-point motion.

#### The strongest X-ray line, worked through

For 1 1 3, d = 3.3022 Å, so 2θ = 26.98° and sin θ/λ = 0.1514 per Å. Each element's sum is over its atoms in the calculated cell of 24, and holds their phases and thermal factors.

| Element | f (electrons) | Sum, real part | Imaginary part |
| --- | --- | --- | --- |
| Mn | 20.70 | −1.656 | 0.924 |
| Sr | 32.09 | 0.697 | −0.361 |
| Ag | 41.07 | 1.535 | −1.689 |
| I | 45.60 | 8.352 | −3.471 |

Adding f times each sum gives |F| = 484.9 electrons. The line's strength is |F|² times the number of equivalent reflections, 4, times the Lorentz and polarisation factor (1 + cos²2θ)/(sin²θ·cos θ) = 33.9. Neutrons have the same form without the factor 1 + cos²2θ.

#### Lines

From 2θ = 3.1° to 70°, 282 distinct reflections reach 1% of the strongest for X-rays or for neutrons. These are the 150 strongest. Reflections that overlap are listed apart.

| h k l | d (Å) | 2θ (°) | Equivalents | X-ray F (electrons) | X-ray strength (strongest = 100) | Neutron F (fm) | Neutron strength (strongest = 100) |
| --- | --- | --- | --- | --- | --- | --- | --- |
| 0 0 1 | 17.7244 | 4.98 | 2 | 35.2 | 8.2 | 20.1 | 100.0 |
| 1 0 0 | 11.0510 | 7.99 | 2 | 21.3 | 1.2 | 10.9 | 11.5 |
| 1 0 −1 | 10.1177 | 8.73 | 2 | 19.6 | 0.8 | 15.4 | 19.3 |
| 1 0 1 | 8.7793 | 10.07 | 2 | 102.0 | 16.7 | 0.2 | 0.0 |
| 1 0 −3 | 5.5877 | 15.85 | 2 | 132.4 | 11.3 | 28.9 | 20.8 |
| 2 0 0 | 5.5255 | 16.03 | 2 | 133.9 | 11.2 | 8.2 | 1.6 |
| 2 0 −2 | 5.0588 | 17.52 | 2 | 96.7 | 4.9 | 10.5 | 2.3 |
| 2 0 1 | 5.0545 | 17.53 | 2 | 36.1 | 0.7 | 13.5 | 3.7 |
| 2 0 −3 | 4.3944 | 20.19 | 2 | 164.8 | 10.6 | 9.7 | 1.4 |
| 1 0 −4 | 4.3557 | 20.37 | 2 | 115.3 | 5.1 | 11.2 | 1.9 |
| 0 1 1 | 4.3339 | 20.48 | 4 | 80.4 | 4.9 | 21.2 | 13.5 |
| 1 1 0 | 4.1435 | 21.43 | 4 | 138.5 | 13.2 | 19.9 | 10.9 |
| 1 1 −1 | 4.0884 | 21.72 | 4 | 122.6 | 10.1 | 6.3 | 1.1 |
| 0 1 2 | 3.9907 | 22.26 | 4 | 85.9 | 4.7 | 12.7 | 4.1 |
| 1 1 1 | 3.9831 | 22.30 | 4 | 72.5 | 3.3 | 11.0 | 3.1 |
| 1 1 −2 | 3.8412 | 23.14 | 4 | 100.5 | 5.9 | 14.7 | 5.2 |
| 2 0 3 | 3.7524 | 23.69 | 2 | 142.7 | 5.7 | 24.1 | 6.6 |
| 3 0 −1 | 3.7250 | 23.87 | 2 | 219.9 | 13.3 | 14.5 | 2.4 |
| 3 0 0 | 3.6837 | 24.14 | 2 | 291.1 | 22.8 | 35.2 | 13.6 |
| 1 1 2 | 3.6715 | 24.22 | 4 | 171.3 | 15.7 | 23.7 | 12.3 |
| 3 0 −2 | 3.6082 | 24.65 | 2 | 234.1 | 14.1 | 30.2 | 9.6 |
| 0 1 3 | 3.5645 | 24.96 | 4 | 61.3 | 1.9 | 15.3 | 4.8 |
| 0 0 5 | 3.5449 | 25.10 | 2 | 127.8 | 4.0 | 3.0 | 0.1 |
| 1 0 −5 | 3.5410 | 25.13 | 2 | 108.1 | 2.9 | 25.4 | 6.6 |
| 3 0 1 | 3.4988 | 25.44 | 2 | 478.7 | 55.2 | 71.1 | 50.0 |
| 1 1 −3 | 3.4903 | 25.50 | 4 | 146.9 | 10.3 | 11.9 | 2.8 |
| 2 1 −1 | 3.4755 | 25.61 | 4 | 129.9 | 8.0 | 7.0 | 1.0 |
| 2 1 0 | 3.4750 | 25.61 | 4 | 94.2 | 4.2 | 11.1 | 2.4 |
| 3 0 −3 | 3.3726 | 26.41 | 2 | 141.0 | 4.4 | 27.8 | 7.1 |
| 2 1 −2 | 3.3495 | 26.59 | 4 | 446.9 | 87.6 | 46.3 | 39.0 |
| 2 1 1 | 3.3483 | 26.60 | 4 | 129.8 | 7.4 | 21.1 | 8.1 |
| 1 1 3 | 3.3022 | 26.98 | 4 | 484.9 | 100.0 | 72.8 | 93.8 |
| 1 0 5 | 3.2312 | 27.58 | 2 | 399.7 | 32.4 | 31.1 | 8.2 |
| 2 0 −5 | 3.2224 | 27.66 | 2 | 414.3 | 34.6 | 60.8 | 31.2 |
| 2 1 −3 | 3.1335 | 28.46 | 4 | 185.5 | 13.1 | 16.3 | 4.3 |
| 2 1 2 | 3.1318 | 28.48 | 4 | 257.3 | 25.1 | 26.0 | 10.8 |
| 1 1 −4 | 3.1194 | 28.59 | 4 | 388.7 | 56.8 | 57.1 | 51.7 |
| 1 0 −6 | 2.9726 | 30.04 | 2 | 97.0 | 1.6 | 23.3 | 3.9 |
| 1 1 4 | 2.9413 | 30.36 | 4 | 120.4 | 4.8 | 14.4 | 2.9 |
| 2 1 −4 | 2.8758 | 31.07 | 4 | 110.3 | 3.8 | 8.2 | 0.9 |
| 2 1 3 | 2.8739 | 31.09 | 4 | 69.8 | 1.5 | 21.5 | 6.2 |
| 3 1 0 | 2.8426 | 31.45 | 4 | 109.3 | 3.7 | 17.8 | 4.2 |
| 3 1 −2 | 2.8075 | 31.85 | 4 | 177.7 | 9.4 | 13.6 | 2.4 |
| 2 0 5 | 2.7912 | 32.04 | 2 | 231.6 | 7.9 | 17.3 | 1.9 |
| 3 0 −5 | 2.7817 | 32.15 | 2 | 171.2 | 4.3 | 35.0 | 7.8 |
| 0 1 5 | 2.7774 | 32.20 | 4 | 174.0 | 8.8 | 25.1 | 8.0 |
| 1 1 −5 | 2.7755 | 32.23 | 4 | 140.4 | 5.7 | 23.7 | 7.1 |
| 3 1 1 | 2.7551 | 32.47 | 4 | 220.7 | 13.9 | 38.7 | 18.7 |
| 3 1 −3 | 2.6921 | 33.25 | 4 | 220.2 | 13.2 | 21.6 | 5.6 |
| 4 0 −3 | 2.6685 | 33.56 | 2 | 184.3 | 4.5 | 38.2 | 8.5 |
| 4 0 1 | 2.6668 | 33.58 | 2 | 200.5 | 5.3 | 13.6 | 1.1 |
| 3 1 2 | 2.6162 | 34.25 | 4 | 200.3 | 10.2 | 23.9 | 6.5 |
| 2 1 −5 | 2.6139 | 34.28 | 4 | 218.5 | 12.1 | 35.0 | 13.8 |
| 2 1 4 | 2.6121 | 34.30 | 4 | 126.6 | 4.1 | 24.1 | 6.5 |
| 1 0 −7 | 2.5570 | 35.07 | 2 | 218.1 | 5.8 | 28.5 | 4.4 |
| 3 1 −4 | 2.5363 | 35.36 | 4 | 142.8 | 4.8 | 25.1 | 6.7 |
| 0 0 7 | 2.5321 | 35.42 | 2 | 433.6 | 22.3 | 56.9 | 17.2 |
| 4 0 −4 | 2.5294 | 35.46 | 2 | 204.5 | 4.9 | 20.5 | 2.2 |
| 4 0 2 | 2.5272 | 35.49 | 2 | 140.1 | 2.3 | 28.5 | 4.3 |
| 3 0 −6 | 2.5044 | 35.83 | 2 | 156.2 | 2.8 | 27.9 | 4.0 |
| 0 1 6 | 2.4644 | 36.43 | 4 | 174.8 | 6.8 | 22.0 | 4.9 |
| 2 0 −7 | 2.4523 | 36.62 | 2 | 176.0 | 3.4 | 28.7 | 4.1 |
| 2 1 −6 | 2.3691 | 37.95 | 4 | 158.9 | 5.1 | 17.9 | 3.0 |
| 2 1 5 | 2.3674 | 37.98 | 4 | 288.3 | 16.9 | 42.3 | 16.7 |
| 4 0 3 | 2.3643 | 38.03 | 2 | 195.0 | 3.9 | 28.2 | 3.7 |
| 4 1 −2 | 2.3506 | 38.26 | 4 | 328.9 | 21.6 | 40.3 | 15.0 |
| 3 1 4 | 2.2709 | 39.66 | 4 | 176.6 | 5.8 | 15.8 | 2.2 |
| 0 2 0 | 2.2348 | 40.33 | 2 | 624.5 | 34.7 | 79.0 | 26.2 |
| 1 1 −7 | 2.2195 | 40.62 | 4 | 268.9 | 12.7 | 25.3 | 5.3 |
| 0 2 1 | 2.2172 | 40.66 | 4 | 77.2 | 1.0 | 20.4 | 3.4 |
| 0 0 8 | 2.2155 | 40.69 | 2 | 186.5 | 3.0 | 28.6 | 3.4 |
| 0 1 7 | 2.2031 | 40.93 | 4 | 177.1 | 5.4 | 35.7 | 10.4 |
| 4 1 −4 | 2.2014 | 40.96 | 4 | 207.3 | 7.4 | 21.8 | 3.9 |
| 4 0 4 | 2.1948 | 41.09 | 2 | 325.5 | 9.0 | 44.8 | 8.1 |
| 1 2 0 | 2.1904 | 41.18 | 4 | 179.0 | 5.4 | 18.4 | 2.7 |
| 3 1 −6 | 2.1848 | 41.29 | 4 | 170.1 | 4.9 | 21.3 | 3.6 |
| 1 2 −1 | 2.1822 | 41.34 | 4 | 95.8 | 1.5 | 23.3 | 4.3 |
| 5 0 1 | 2.1521 | 41.95 | 2 | 192.6 | 3.0 | 42.0 | 6.9 |
| 2 1 −7 | 2.1499 | 41.99 | 4 | 203.5 | 6.7 | 18.2 | 2.6 |
| 1 2 −2 | 2.1420 | 42.15 | 4 | 137.5 | 3.0 | 22.2 | 3.8 |
| 5 0 −4 | 2.1149 | 42.72 | 2 | 383.7 | 11.5 | 45.6 | 7.9 |
| 3 1 5 | 2.0972 | 43.10 | 4 | 234.2 | 8.4 | 32.6 | 7.9 |
| 4 1 −5 | 2.0915 | 43.22 | 4 | 243.3 | 9.0 | 24.6 | 4.5 |
| 4 1 3 | 2.0899 | 43.26 | 4 | 364.7 | 20.2 | 36.3 | 9.8 |
| 2 2 −2 | 2.0442 | 44.27 | 4 | 190.6 | 5.2 | 25.5 | 4.6 |
| 2 2 1 | 2.0439 | 44.28 | 4 | 80.3 | 0.9 | 25.6 | 4.7 |
| 4 0 5 | 2.0301 | 44.60 | 2 | 224.5 | 3.6 | 44.0 | 6.8 |
| 1 1 −8 | 2.0034 | 45.22 | 4 | 250.5 | 8.6 | 21.2 | 3.1 |
| 5 1 −1 | 2.0003 | 45.30 | 4 | 250.5 | 8.6 | 45.1 | 13.9 |
| 5 1 −2 | 1.9941 | 45.45 | 4 | 124.9 | 2.1 | 22.2 | 3.3 |
| 0 1 8 | 1.9850 | 45.67 | 4 | 221.5 | 6.6 | 16.9 | 1.9 |
| 5 1 0 | 1.9812 | 45.76 | 4 | 188.6 | 4.8 | 20.5 | 2.8 |
| 4 1 −6 | 1.9718 | 45.99 | 4 | 212.9 | 6.0 | 36.6 | 8.9 |
| 4 1 4 | 1.9701 | 46.03 | 4 | 257.1 | 8.7 | 24.3 | 3.9 |
| 5 1 −3 | 1.9635 | 46.20 | 4 | 133.3 | 2.3 | 28.3 | 5.3 |
| 2 1 −8 | 1.9578 | 46.34 | 4 | 166.8 | 3.6 | 11.5 | 0.9 |
| 5 0 −6 | 1.9202 | 47.30 | 2 | 309.6 | 6.0 | 53.7 | 9.1 |
| 2 2 3 | 1.9201 | 47.30 | 4 | 221.5 | 6.1 | 37.1 | 8.7 |
| 1 1 8 | 1.9077 | 47.63 | 4 | 208.2 | 5.3 | 46.9 | 13.8 |
| 3 2 −2 | 1.8999 | 47.84 | 4 | 278.1 | 9.4 | 41.2 | 10.6 |
| 0 2 5 | 1.8905 | 48.09 | 4 | 213.4 | 5.5 | 18.5 | 2.1 |
| 1 2 −5 | 1.8899 | 48.11 | 4 | 192.9 | 4.4 | 37.7 | 8.8 |
| 3 2 1 | 1.8834 | 48.28 | 4 | 226.6 | 6.1 | 45.7 | 12.8 |
| 4 0 6 | 1.8762 | 48.48 | 2 | 212.3 | 2.6 | 41.8 | 5.3 |
| 3 2 −3 | 1.8629 | 48.85 | 4 | 113.3 | 1.5 | 25.8 | 4.0 |
| 3 0 −9 | 1.8626 | 48.86 | 2 | 254.2 | 3.7 | 29.3 | 2.6 |
| 3 1 −8 | 1.8601 | 48.93 | 4 | 141.0 | 2.3 | 31.8 | 6.1 |
| 4 1 −7 | 1.8500 | 49.21 | 4 | 119.9 | 1.6 | 25.1 | 3.7 |
| 1 2 5 | 1.8380 | 49.56 | 4 | 200.8 | 4.5 | 15.1 | 1.3 |
| 2 2 −5 | 1.8364 | 49.60 | 4 | 234.8 | 6.1 | 44.5 | 11.6 |
| 6 0 1 | 1.8031 | 50.58 | 2 | 367.9 | 7.2 | 38.7 | 4.2 |
| 1 0 −10 | 1.7947 | 50.84 | 2 | 369.3 | 7.2 | 68.6 | 13.2 |
| 2 1 8 | 1.7898 | 50.98 | 4 | 243.7 | 6.2 | 46.2 | 11.9 |
| 3 0 8 | 1.7792 | 51.31 | 2 | 241.6 | 3.0 | 41.9 | 4.9 |
| 0 0 10 | 1.7724 | 51.52 | 2 | 182.6 | 1.7 | 42.5 | 5.0 |
| 2 2 5 | 1.7445 | 52.41 | 4 | 281.8 | 7.8 | 30.3 | 4.9 |
| 3 2 −5 | 1.7422 | 52.48 | 4 | 189.3 | 3.5 | 39.5 | 8.3 |
| 3 1 −9 | 1.7193 | 53.24 | 4 | 192.0 | 3.5 | 28.8 | 4.3 |
| 6 1 −1 | 1.7190 | 53.24 | 4 | 183.1 | 3.2 | 40.3 | 8.5 |
| 4 2 −3 | 1.7133 | 53.44 | 4 | 106.4 | 1.1 | 28.6 | 4.2 |
| 0 2 7 | 1.6755 | 54.74 | 4 | 212.4 | 4.0 | 33.1 | 5.5 |
| 4 2 −4 | 1.6748 | 54.77 | 4 | 270.6 | 6.5 | 34.4 | 5.9 |
| 4 2 2 | 1.6741 | 54.79 | 4 | 127.5 | 1.4 | 27.3 | 3.7 |
| 3 1 8 | 1.6531 | 55.55 | 4 | 144.7 | 1.8 | 35.8 | 6.2 |
| 5 0 6 | 1.6498 | 55.67 | 2 | 152.6 | 1.0 | 38.9 | 3.7 |
| 4 2 3 | 1.6241 | 56.63 | 4 | 231.6 | 4.4 | 36.5 | 6.3 |
| 3 1 −10 | 1.5932 | 57.83 | 4 | 202.3 | 3.2 | 28.3 | 3.7 |
| 5 1 −8 | 1.5924 | 57.86 | 4 | 181.4 | 2.6 | 36.8 | 6.2 |
| 5 2 −1 | 1.5809 | 58.32 | 4 | 168.1 | 2.2 | 32.7 | 4.8 |
| 0 2 8 | 1.5734 | 58.63 | 4 | 198.0 | 3.0 | 33.1 | 4.9 |
| 5 2 −4 | 1.5361 | 60.20 | 4 | 221.1 | 3.5 | 29.6 | 3.8 |
| 6 1 4 | 1.5175 | 61.01 | 4 | 136.1 | 1.3 | 32.1 | 4.3 |
| 4 2 5 | 1.5026 | 61.68 | 4 | 125.5 | 1.1 | 31.0 | 4.0 |
| 7 1 −1 | 1.5020 | 61.71 | 4 | 179.9 | 2.2 | 41.9 | 7.3 |
| 5 2 −6 | 1.4564 | 63.86 | 4 | 123.8 | 1.0 | 29.0 | 3.3 |
| 5 2 4 | 1.4316 | 65.10 | 4 | 190.1 | 2.2 | 31.2 | 3.7 |
| 3 2 −9 | 1.4308 | 65.15 | 4 | 282.2 | 4.8 | 38.3 | 5.6 |
| 2 3 −2 | 1.4292 | 65.23 | 4 | 238.1 | 3.4 | 32.0 | 3.9 |
| 1 3 3 | 1.4254 | 65.42 | 4 | 266.0 | 4.2 | 53.9 | 11.1 |
| 7 1 −6 | 1.4162 | 65.90 | 4 | 233.7 | 3.2 | 29.8 | 3.3 |
| 2 3 2 | 1.4108 | 66.19 | 4 | 206.3 | 2.5 | 30.6 | 3.5 |
| 1 3 −4 | 1.4097 | 66.25 | 4 | 190.7 | 2.1 | 38.7 | 5.6 |
| 5 2 −7 | 1.4074 | 66.36 | 4 | 146.5 | 1.2 | 29.8 | 3.3 |
| 1 2 −10 | 1.3993 | 66.80 | 4 | 206.2 | 2.4 | 47.1 | 8.2 |
| 0 2 10 | 1.3887 | 67.38 | 4 | 245.8 | 3.4 | 54.0 | 10.7 |
| 2 2 9 | 1.3872 | 67.46 | 4 | 163.1 | 1.5 | 30.2 | 3.3 |
| 3 1 −12 | 1.3809 | 67.81 | 4 | 124.9 | 0.9 | 33.1 | 4.0 |
| 3 3 1 | 1.3708 | 68.38 | 4 | 140.0 | 1.1 | 30.8 | 3.4 |
| 2 3 −5 | 1.3523 | 69.45 | 4 | 192.1 | 2.0 | 38.1 | 5.1 |
| 7 1 4 | 1.3520 | 69.47 | 4 | 245.2 | 3.2 | 49.8 | 8.7 |

### Limits

As a test, six supercells were drawn from the harmonic phonons' own distribution of displacements, with zero-point motion. This is the rms force that the harmonic constants miss in them, as a share of the whole, at the first of 100, 300 and 600 K where it passes 40%. A large share need not shift an element's mean frequency much.

| T (K) | All atoms of F1 | Mn | Sr | Ag | I |
| --- | --- | --- | --- | --- | --- |
| 300 | 40% | 39% | 35% | 55% | 36% |

Texture, absorption, anomalous scattering and diffuse scattering are left out. Each ordering is periodic, so lines that come only from its order would be weaker, broader or absent in a disordered sample. The neutron pattern is the nuclei's alone, with no magnetic lines. In F1 40% of the rms force at 300 K isn't harmonic, so its values at that temperature and above are rough. No separate long-range electric term is added to the phonons, so the splitting of longitudinal from transverse optical modes is missing at Γ and rough near it. Fluorescence from Mn would raise the background at this wavelength (copper Kα₁).

## Local structure and the atoms' vibrations of polymorph F1

The phonons here are calculated in the learned interatomic potential that was used for the structure search.

Total scattering and X-ray absorption fine structure see distances between atoms, blurred by vibration. Neighbours tend to move together, so the blur is less than their separate motions would give. For two atoms joined by the unit vector d, the mean square relative displacement is σ² = d·U₁·d + d·U₂·d − 2⟨(d·u₁)(d·u₂)⟩, where U is an atom's own mean square displacement and the last term is summed over all the phonons with their phases.

Polymorph F1's values are those of ordering F1-1 (P2_1, 24 atoms) alone. It stands for 100% of the weight at 300 K, which is its own and that of any other orderings that weren't calculated and are assigned to it. It is periodic, so disorder among the sites isn't included.

### Polymorph F1

The phonons are the learned potential's, from a supercell of 192 atoms and a mesh of 20×8×4 wave vectors. Distances are those of its static structure, with no thermal expansion.

#### Near contacts

Each row is a set of contacts that symmetry makes equal, in the first shell of its two elements. Two elements are listed if their shortest distance is within 1.25 times the larger of their nearest-neighbour distances. A shell ends at the widest gap in their distances that begins within 1.35 times the shortest. σ² is in Å². The last column is the share of the two atoms' separate motion at 300 K that their moving together removes.

| Pair | Length (Å) | In the primitive cell | σ² at 20 K | σ² at 100 K | σ² at 200 K | σ² at 300 K | σ² at 450 K | σ² at 600 K | Correlation |
| --- | --- | --- | --- | --- | --- | --- | --- | --- | --- |
| Mn–I | 2.872 | 2 | 0.0033 | 0.0047 | 0.0079 | 0.0114 | 0.0168 | 0.0222 | 73% |
| Mn–I | 2.914 | 2 | 0.0035 | 0.0054 | 0.0094 | 0.0137 | 0.0202 | 0.0269 | 65% |
| Mn–I | 2.925 | 2 | 0.0037 | 0.0057 | 0.0099 | 0.0144 | 0.0214 | 0.0284 | 70% |
| Mn–I | 2.928 | 2 | 0.0037 | 0.0057 | 0.0100 | 0.0145 | 0.0215 | 0.0286 | 68% |
| Mn–I | 2.938 | 2 | 0.0038 | 0.0062 | 0.0110 | 0.0161 | 0.0238 | 0.0316 | 64% |
| Mn–I | 2.946 | 2 | 0.0039 | 0.0064 | 0.0114 | 0.0167 | 0.0247 | 0.0328 | 63% |
| Sr–Ag | 3.674 | 2 | 0.0056 | 0.0146 | 0.0281 | 0.0418 | 0.0624 | 0.0831 | 38% |
| Sr–I | 3.286 | 4 | 0.0029 | 0.0048 | 0.0084 | 0.0123 | 0.0183 | 0.0243 | 72% |
| Sr–I | 3.289 | 2 | 0.0030 | 0.0049 | 0.0086 | 0.0126 | 0.0188 | 0.0249 | 72% |
| Sr–I | 3.300 | 2 | 0.0030 | 0.0050 | 0.0088 | 0.0130 | 0.0192 | 0.0255 | 70% |
| Sr–I | 3.333 | 2 | 0.0032 | 0.0056 | 0.0100 | 0.0147 | 0.0219 | 0.0290 | 68% |
| Sr–I | 3.354 | 2 | 0.0033 | 0.0061 | 0.0110 | 0.0162 | 0.0242 | 0.0321 | 63% |
| Sr–I | 3.538 | 2 | 0.0045 | 0.0105 | 0.0199 | 0.0296 | 0.0442 | 0.0588 | 38% |
| Ag–Ag | 3.082 | 2 | 0.0063 | 0.0187 | 0.0364 | 0.0543 | 0.0812 | 0.1082 | 35% |
| Ag–I | 2.753 | 2 | 0.0023 | 0.0035 | 0.0061 | 0.0088 | 0.0130 | 0.0173 | 84% |
| Ag–I | 2.791 | 2 | 0.0025 | 0.0040 | 0.0071 | 0.0104 | 0.0153 | 0.0204 | 80% |
| Ag–I | 2.814 | 2 | 0.0027 | 0.0046 | 0.0082 | 0.0120 | 0.0178 | 0.0237 | 80% |
| Ag–I | 2.826 | 2 | 0.0028 | 0.0050 | 0.0090 | 0.0131 | 0.0195 | 0.0259 | 85% |
| Ag–I | 2.832 | 2 | 0.0029 | 0.0050 | 0.0090 | 0.0132 | 0.0197 | 0.0261 | 85% |
| Ag–I | 2.844 | 2 | 0.0029 | 0.0052 | 0.0094 | 0.0138 | 0.0206 | 0.0273 | 77% |
| Ag–I | 2.885 | 2 | 0.0035 | 0.0073 | 0.0135 | 0.0200 | 0.0298 | 0.0396 | 71% |
| Ag–I | 2.895 | 2 | 0.0034 | 0.0070 | 0.0131 | 0.0193 | 0.0288 | 0.0383 | 76% |
| I–I | 2.736 | 2 | 0.0015 | 0.0018 | 0.0028 | 0.0039 | 0.0057 | 0.0075 | 94% |

Where a shell is narrow, a measurement sees its thermal σ² and the static variance of its lengths added together. By kind, and split at any gap of over 0.2 Å, these are:

| Pair | Contacts in the primitive cell | Mean length (Å) | Static variance (Å²) | Thermal σ² at 20 K (Å²) | At 300 K | Range of lengths (Å) | Range of σ² at 300 K |
| --- | --- | --- | --- | --- | --- | --- | --- |
| Mn–I | 12 | 2.921 | 0.0006 | 0.0036 | 0.0145 | 2.872 to 2.946 | 0.0114 to 0.0167 |
| Sr–Ag | 2 | 3.674 | 0.0000 | 0.0056 | 0.0418 | 3.674 to 3.674 | 0.0418 to 0.0418 |
| Sr–I | 14 | 3.341 | 0.0071 | 0.0033 | 0.0158 | 3.286 to 3.538 | 0.0123 to 0.0296 |
| Ag–Ag | 2 | 3.082 | 0.0000 | 0.0063 | 0.0543 | 3.082 to 3.082 | 0.0543 to 0.0543 |
| Ag–I | 16 | 2.830 | 0.0019 | 0.0029 | 0.0138 | 2.753 to 2.895 | 0.0088 to 0.0200 |
| I–I | 2 | 2.736 | 0.0000 | 0.0015 | 0.0039 | 2.736 to 2.736 | 0.0039 to 0.0039 |

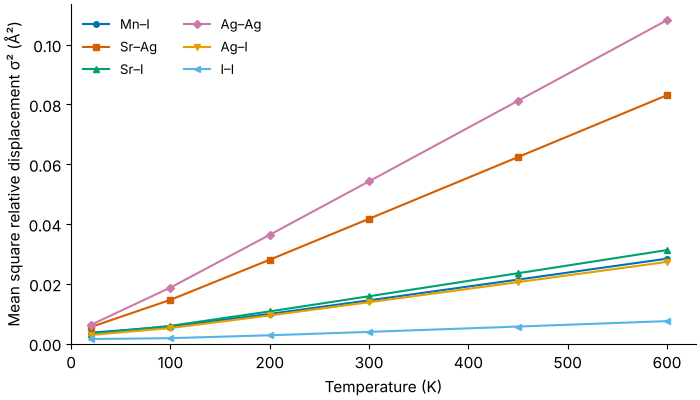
The mean σ² of each kind of near contact in F1. A stiff bond has a small value that rises slowly.

#### Pair distribution

Every pair within 13.5 Å adds a Gaussian of variance σ² at its distance. With ρᵢⱼ(r) the pairs of two elements per Å and per atom, each counted from both of its atoms, ρ the atoms per Å³ and w an element's weight, G(r) = Σ wᵢ·wⱼ·ρᵢⱼ(r)/(⟨w⟩²·r) − 4πr·ρ. Here ρ = 1/35.572. For X-rays w is taken as the atomic number, and for neutrons it is the natural element's scattering length in pymatgen's table. That length is negative for Mn, whose pairs with the other elements give negative peaks. At 300 K, in 1/Å²:

| r (Å) | X-rays | neutrons |
| --- | --- | --- |
| 1.20 | −0.42 | −0.42 |
| 1.30 | −0.46 | −0.46 |
| 1.40 | −0.49 | −0.49 |
| 1.50 | −0.53 | −0.53 |
| 1.60 | −0.57 | −0.57 |
| 1.70 | −0.60 | −0.60 |
| 1.80 | −0.64 | −0.64 |
| 1.90 | −0.67 | −0.67 |
| 2.00 | −0.71 | −0.71 |
| 2.10 | −0.74 | −0.74 |
| 2.20 | −0.78 | −0.78 |
| 2.30 | −0.81 | −0.81 |
| 2.40 | −0.84 | −0.84 |
| 2.50 | −0.84 | −0.83 |
| 2.60 | −0.54 | −0.50 |
| 2.70 | 0.65 | 0.64 |
| 2.80 | 1.37 | 0.83 |
| 2.90 | 0.95 | −0.23 |
| 3.00 | 0.12 | −0.87 |
| 3.10 | −0.38 | −0.61 |
| 3.20 | −0.22 | 0.29 |
| 3.30 | 0.04 | 0.89 |
| 3.40 | −0.20 | 0.47 |
| 3.50 | −0.62 | −0.26 |
| 3.60 | −0.83 | −0.61 |
| 3.70 | −0.78 | −0.60 |
| 3.80 | −0.40 | −0.25 |
| 3.90 | 0.28 | 0.44 |
| 4.00 | 1.00 | 1.19 |
| 4.10 | 1.47 | 1.74 |
| 4.20 | 1.63 | 2.01 |
| 4.30 | 1.57 | 2.04 |
| 4.40 | 1.27 | 1.73 |
| 4.50 | 0.80 | 1.12 |
| 4.60 | 0.31 | 0.50 |
| 4.70 | −0.03 | 0.03 |
| 4.80 | −0.21 | −0.26 |
| 4.90 | −0.27 | −0.44 |
| 5.00 | −0.27 | −0.57 |
| 5.10 | −0.25 | −0.70 |
| 5.20 | −0.27 | −0.81 |
| 5.30 | −0.38 | −0.82 |
| 5.40 | −0.52 | −0.72 |
| 5.50 | −0.63 | −0.58 |
| 5.60 | −0.67 | −0.45 |
| 5.70 | −0.62 | −0.37 |
| 5.80 | −0.54 | −0.32 |
| 5.90 | −0.49 | −0.32 |
| 6.00 | −0.47 | −0.29 |
| 6.10 | −0.40 | −0.17 |
| 6.20 | −0.30 | −0.03 |
| 6.30 | −0.23 | −0.01 |
| 6.40 | −0.22 | −0.15 |
| 6.50 | −0.22 | −0.38 |
| 6.60 | −0.17 | −0.51 |
| 6.70 | −0.03 | −0.47 |
| 6.80 | 0.15 | −0.24 |
| 6.90 | 0.31 | 0.10 |
| 7.00 | 0.41 | 0.44 |
| 7.10 | 0.51 | 0.71 |
| 7.20 | 0.64 | 0.92 |
| 7.30 | 0.78 | 1.08 |
| 7.40 | 0.81 | 1.12 |
| 7.50 | 0.71 | 1.01 |
| 7.60 | 0.55 | 0.83 |
| 7.70 | 0.38 | 0.65 |
| 7.80 | 0.23 | 0.44 |
| 7.90 | 0.10 | 0.21 |
| 8.00 | 0.00 | 0.03 |

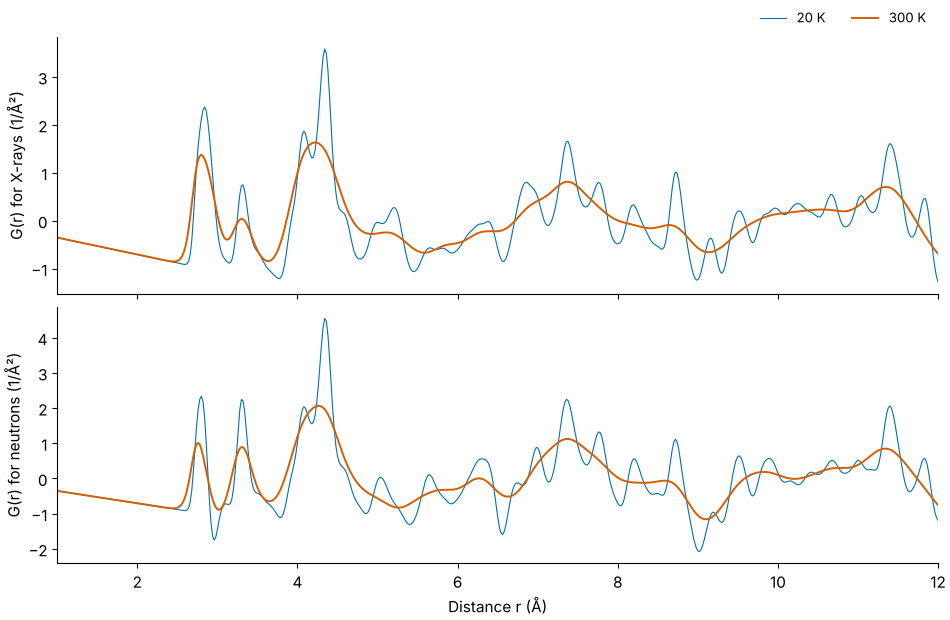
The reduced pair distribution function of F1 at 20 and 300 K, weighted for X-rays and for neutrons. The peaks' widths come from harmonic vibration alone, with no instrument's blur.

#### Kinetic energies and isotopes

An atom's kinetic energy K is half of its share of every mode's energy, and its mean force constant is its mass times its mean square angular frequency. K exceeds the classical 3kT/2 by an amount that, when hot, goes as the force constant over the mass, so among one element's sites the stiffest draws the heavy isotopes most. Modes too soft to count elsewhere are given their classical energy here. For a nominal isotope one unit heavier than the element's mean mass m, whether or not it has one, ln β = (K/kT − 3/2)/(m + 1), to first order in the mass. For the first site below at 300 K that is (40.000/25.852 − 1.5)/(54.94 + 1) = 0.84×10⁻³. Between two phases at equilibrium the difference of their 1000 ln β is the vibrational part of the fractionation, per thousand. In the heaviest elements the nucleus's size matters more.

| Element | Atoms | Nearest neighbour (Å) | K at 20 K (meV) | K at 300 K | K at 600 K | Force constant (N/m) | 1000 ln β at 300 K | At 600 K |
| --- | --- | --- | --- | --- | --- | --- | --- | --- |
| Mn | 2 | 2.872 | 11.401 | 40.000 | 78.170 | 54 | 0.84 | 0.21 |
| Sr | 2 | 3.286 | 9.554 | 39.645 | 77.992 | 61 | 0.38 | 0.10 |
| Ag | 2 | 2.826 | 6.689 | 39.227 | 77.781 | 39 | 0.16 | 0.04 |
| Ag | 2 | 2.753 | 7.181 | 39.319 | 77.828 | 47 | 0.19 | 0.05 |
| I | 2 | 2.791 | 7.828 | 39.373 | 77.854 | 60 | 0.18 | 0.05 |
| I | 2 | 2.844 | 7.628 | 39.327 | 77.831 | 55 | 0.17 | 0.04 |
| I | 2 | 2.736 | 6.825 | 39.324 | 77.831 | 55 | 0.16 | 0.04 |
| I | 2 | 2.872 | 7.004 | 39.249 | 77.792 | 48 | 0.14 | 0.04 |
| I | 2 | 2.753 | 7.570 | 39.362 | 77.849 | 59 | 0.18 | 0.04 |
| I | 2 | 2.736 | 7.704 | 39.444 | 77.891 | 68 | 0.20 | 0.05 |
| I | 2 | 2.914 | 7.619 | 39.324 | 77.830 | 55 | 0.17 | 0.04 |
| I | 2 | 2.826 | 7.188 | 39.295 | 77.816 | 52 | 0.16 | 0.04 |

### Limits

As a test, six supercells were drawn from the harmonic phonons' own distribution of displacements, with zero-point motion. This is the rms force that the harmonic constants miss in them, as a share of the whole, at the first of 100, 300 and 600 K where it passes 40%. A large share need not shift an element's mean frequency much.

| T (K) | All atoms of F1 | Mn | Sr | Ag | I |
| --- | --- | --- | --- | --- | --- |
| 300 | 40% | 39% | 35% | 55% | 36% |

The motion is harmonic, so the peaks are symmetric. These values have no error bar of their own. The potential has no spins, so magnetic order, its heat capacity and its coupling to the lattice are left out. In F1 40% of the rms force at 300 K isn't harmonic, so its values at that temperature and above are rough. No separate long-range electric term is added to the phonons, so the splitting of longitudinal from transverse optical modes is missing at Γ and rough near it.
